# Simulated properties of TiXeO3, polymorph S1

The nominal charges in TiXeO3 are Ti +4, Xe +2 and O -2. A structure search gave the polymorphs and their orderings their names. “The learned potential” is the interatomic potential of that search. Our DFT code, like VASP, is a plane-wave DFT code. These logs supplement a report on the compound, whose other calculations supply the inputs that aren't derived here.

S1, an ordered state, as relaxed in r²SCAN+rVV10 with no U, in fractional coordinates:
P1; a 7.420, b 8.969, c 20.766, α 86.7, β 83.3, γ 90.0
Ti 0.301 0.488 0.472
Ti 0.515 0.640 0.580
Ti 0.301 0.154 0.472
Ti 0.515 0.306 0.580
Ti 0.301 0.821 0.472
Ti 0.515 0.973 0.580
Ti 0.801 0.487 0.472
Ti 0.016 0.640 0.580
Ti 0.800 0.154 0.473
Ti 0.015 0.306 0.580
Ti 0.801 0.821 0.473
Ti 0.015 0.973 0.580
Xe 0.330 0.147 0.116
Xe 0.199 0.074 0.782
Xe 0.619 0.136 0.282
Xe 0.706 0.828 0.778
Xe 0.111 0.376 0.276
Xe 0.702 0.318 0.767
Xe 0.615 0.619 0.277
Xe 0.207 0.584 0.768
Xe 0.113 0.872 0.284
Xe 0.324 0.652 0.112
Xe 0.834 0.400 0.097
Xe 0.828 0.901 0.112
O 0.494 0.753 0.940
O 0.499 0.466 0.630
O 0.541 0.484 0.502
O 0.275 0.644 0.550
O 0.702 0.091 0.915
O 0.316 0.661 0.423
O 0.954 0.393 0.915
O 0.499 0.133 0.630
O 0.541 0.150 0.502
O 0.275 0.310 0.550
O 0.634 0.754 0.965
O 0.319 0.327 0.423
O 0.681 0.122 0.972
O 0.498 0.800 0.630
O 0.541 0.817 0.502
O 0.275 0.977 0.551
O 0.382 0.400 0.914
O 0.317 0.994 0.423
O 0.056 0.710 0.972
O 0.999 0.466 0.629
O 0.041 0.483 0.502
O 0.775 0.644 0.551
O 0.109 0.094 0.965
O 0.818 0.661 0.423
O 0.366 0.408 0.972
O 0.999 0.133 0.630
O 0.041 0.150 0.502
O 0.775 0.310 0.550
O 0.059 0.761 0.917
O 0.815 0.327 0.423
O 0.260 0.043 0.956
O 0.000 0.800 0.630
O 0.041 0.817 0.502
O 0.775 0.977 0.551
O 0.813 0.460 0.918
O 0.817 0.994 0.423
Ti has 6 O at 1.81–2.20 Å; O–O contacts of 1.21 Å; Ti–Ti contacts of 2.99 Å.
By those neighbours, the Ti polyhedra share corners and edges with one another and form sheets; no two Xe share an anion. All the bonds between cations and anions together form isolated groups and sheets.

A calculation below may use another cell or other axes, or relax the structure again.

## Magnetism of TiXeO3, polymorph S1

These runs are our DFT code's, and start from VASP's structure. Unless another functional is named they are based on r²SCAN, with a Hubbard U where the polymorph has one.

These runs look for the magnetic ground state. They fix a Hubbard U, try several fillings of the open shells, and go on to compare spin orders where there are any to compare.

Starting structure, polymorph S1, as r²SCAN+rVV10 relaxed it
atoms  volume (Å³ an atom)
60     22.835

The state that goes on, after relaxation of the cell and atoms in r²SCAN+D4, polymorph S1
state    atoms  volume (Å³ an atom)  space group  E (eV)         gap (eV)  moments (μB)
start 1  60     23.421               P1           -115514.29667  2.242     O |m| 0.00 to 0.57

The primitive cell to which the supercells and wavevectors below refer, and its spins, polymorph S1
a =   7.4298   0.0011  -0.0762  (Å; length 7.430)
b =   0.0031   8.9883   0.0193  (Å; length 8.988)
c =   2.1684   1.2087  21.0227  (Å; length 21.169)
element  fractional position   moment (μB)
O        0.4610 0.7394 0.9247  +0.57
O        0.6840 0.0785 0.9157  +0.57
O        0.9421 0.3961 0.9130  +0.57
O        0.3785 0.3644 0.9138  +0.57
O        0.0232 0.7173 0.9668  +0.57
O        0.0994 0.0961 0.9657  +0.57

Collinear spin orders in r²SCAN, polymorph S1, with each oxygen molecule as one spin at its centre: the lowest 14 of 34, each against parallel spins in its own supercell (rows of the matrix on the primitive cell)
supercell    spins         above parallel (meV a primitive cell)  gap (eV)
100/010/001  uududd        -13.984                                2.28
100/010/001  uuduud        -13.485                                2.26
101/010/002  uuduuddduduu  -13.448                                2.27
101/011/002  uududddduduu  -11.739                                2.29
100/011/002  uddududuudud  -11.289                                2.28
100/011/002  uududddduduu  -10.547                                2.30
101/011/002  ududuudududd  -10.343                                2.28
100/011/002  uudduudduudd  -10.062                                2.28
101/010/002  uudduddduudu  -10.054                                2.28
101/010/002  udddudduuudu  -9.909                                 2.29
101/011/002  uudddudduuud  -9.527                                 2.30
100/010/001  udddud        -9.408                                 2.28
101/011/002  udduuuduuddd  -8.802                                 2.27
100/010/001  uddudu        -7.863                                 2.29

The order that is called the lowest from here on, polymorph S1
uududd in 100/010/001

Our DFT code, HSE06, polymorph S1, the lowest order, run in supercell 100/010/001
Crystal: 60 atoms, lattice volume = 1405.233 Å³
Magnetization: 0.0000 μB (228.0000 up, 228.0000 down)
Absolute magnetization: 12.3894 μB (∫|ρ↑−ρ↓|, with the PAW one-centre terms)
E sigma→0 (E₀):  -115269.089488 eV

Our DFT code, HSE06, polymorph S1, a rival (uuduud in 100/010/001), run in supercell 100/010/001
Crystal: 60 atoms, lattice volume = 1405.233 Å³
Magnetization: 4.0000 μB (230.0000 up, 226.0000 down)
Absolute magnetization: 12.3961 μB (∫|ρ↑−ρ↓|, with the PAW one-centre terms)
E sigma→0 (E₀):  -115269.089619 eV

That rival above the lowest order, polymorph S1. It is the closest among the orders that fit one supercell with the lowest, kept their moments before the hybrid and differ from it in the fitted pairs' alignments. The hybrid's difference is rounded to a hundredth of a meV
functional  meV a primitive cell
r²SCAN      0.499
HSE06       -0.130

Classical Monte Carlo on the fitted couplings, without anisotropy, polymorph S1. Those that aren't determined keep the damped fit's own values. The order parameter m is the root of the spins' share in their strongest wavevector, and the other columns are the largest cell's. χ is from the net moment's mean square with nothing subtracted, so in a cell with a net moment it grows with the cell
T (K)  m, 432 spins  m, 1536 spins  m, 2880 spins  C (k_B a spin)  χ (μB/T a spin)  net moment / saturation  wavevector
0.504  0.785         0.659          0.638          0.83            0.105            0.008                    0 0 0.5
0.669  0.828         0.734          0.700          1.08            0.0728           0.007                    0 0 0.5
0.888  0.799         0.785          0.646          1.00            0.349            0.019                    0 0 0
1.18   0.751         0.778          0.631          1.08            0.414            0.024                    0 0 0
1.56   0.697         0.671          0.602          1.06            0.44             0.028                    0 0 0
2      0.650         0.551          0.555          1.03            0.109            0.015                    0 0 0.5
2.57   0.605         0.511          0.439          1.03            0.232            0.026                    0 0 0.5
3.41   0.499         0.382          0.325          1.39            0.0994           0.019                    0 0 0.25
4.52   0.314         0.206          0.156          1.24            0.0367           0.013                    0 0 0.25
5.59   0.253         0.155          0.119          0.95            0.0232           0.011                    0 0 0.25
7.42   0.227         0.130          0.099          0.53            0.0189           0.012                    0.083 0 0

Peaks in that Monte Carlo, polymorph S1
spins  peak of m's variance (K)  maximum of smoothed C (K)  its height (k_B a spin)
432    1.62                      3.66                       1.46
1536   0.67                      3.66                       1.47
2880   1.6                       3.66                       1.50
peak of m's variance for 8 sets of couplings drawn from the fit's errors, each cooled through half as many temperatures, 432 spins (K): 1.42, 1.71, 1.0, 0.34, 0.47, 0.96, 0.6, 0.43
their standard deviation (K): 0.5
m at the lowest temperature (0.232 K), from the smallest cell to the largest: 0.813, 0.903, 0.831
the largest cell's strongest wavevector at the 28 temperatures below the peak: 0 0 0.25 at 16; 0 0 0 at 6; 0 0 0.5 at 6
its highest m there: 0.892
changes of that wavevector where m > 0.7: 0.38–0.72 K, [0.0, 0.0, 0.25] to [0.0, 0.0, 0.5]

The lowest order after its own relaxation in r²SCAN+D4, polymorph S1
state         atoms  volume (Å³ an atom)  space group  E (eV)         gap (eV)  moments (μB)
lowest order  60     23.421               P1           -115514.31065  2.277     O |m| 0.00 to 0.57



Our DFT code, the lowest of the runs with spin–orbit coupling, polymorph S1. Fully relativistic potentials give this energy a zero of its own
Magnetization: |M| = 0.0002 μB,  M = (+0.0000, -0.0000, +0.0002) μB
E sigma→0 (E₀):  -115512.039059 eV

Our DFT code, high-frequency dielectric response in HSE06, polymorph S1
The run left the spins that it started with, so it sets no share of exact exchange, and the final method is HSE06+D4.

On the structure relaxed in HSE06+D4, polymorph S1 (60 atoms, P1, 23.312 Å³ an atom). The gaps are between the points of a coarse k-mesh, and so are upper limits
method and order          E (eV)         gap (eV)  net moment (μB)  moments (μB)
HSE06+D4, lowest order    -115277.43733  3.763     0.0              O |m| 0.00 to 0.55
HSE06+D4, parallel spins  -115277.41069  3.697     12.0             O |m| 0.00 to 0.56

The lowest order's own cell after that relaxation, and its moments over 0.3 μB, polymorph S1
a =   7.4014   0.0023  -0.0516  (Å; length 7.402)
b =   0.0045   8.9330   0.0024  (Å; length 8.933)
c =   2.2311   1.1618  21.1402  (Å; length 21.289)
element  fractional position   moment (μB)
O        0.4648 0.7447 0.9281  +0.56
O        0.7149 0.0793 0.9176  +0.56
O        0.9383 0.3998 0.9111  -0.56
O        0.5850 0.7464 0.9613  +0.56
O        0.6569 0.1196 0.9680  +0.56
O        0.3797 0.3786 0.9150  +0.56
O        0.0369 0.7185 0.9669  -0.55
O        0.1015 0.0925 0.9693  -0.56
O        0.3249 0.4114 0.9669  +0.56
O        0.0127 0.7697 0.9156  -0.55
O        0.2486 0.0412 0.9575  -0.55
O        0.7922 0.4541 0.9214  -0.55

### Limits

An order is the lowest only among the collinear ones that were tried, and on the one state of the open shells that they started from. Any temperature is for classical spins with fitted couplings. For an open f shell that isn't half filled, those leave out the shell's large anisotropy, and the temperature is no prediction.

## Charges and bonding of TiXeO3 in polymorph S1

It is one ordered structure, in space group P1.

Bader's analysis divides space at the surfaces across which the electron density has no gradient, so that each nucleus has a basin. The basins were found in the density of all electrons, rebuilt from the projector-augmented waves, with the weights of Yu and Trinkle in critic2. The smooth valence density was then added up in them, since a grid can't resolve the cusps at the nuclei.

The cell has 60 atoms, and these vectors in Å, which fix the axes x, y and z and all fractional coordinates: a₁ = (7.4200, 0.0004, 0.0108); a₂ = (0.0024, 8.9694, 0.0094); a₃ = (2.4070, 1.1836, 20.5915). The density is that of r²SCAN+rVV10 in VASP at 600 eV, on a 3×2×1 mesh of k-points, and is tabulated on a grid of 108×144×300 points. No Hubbard U is added. The spins are in the lowest collinear order that was found for a cell of 60 atoms, with opposed sublattices.

```
       N       E                     dE             d eps       ncg     rms          rms(c)
DAV:   1     0.890435498523E+04    0.89044E+04   -0.20858E+05  5032   0.174E+03
DAV:   2     0.141490733631E+04   -0.74894E+04   -0.70702E+04  7720   0.101E+03
DAV:   3    -0.703629222636E+03   -0.21185E+04   -0.20307E+04  9024   0.628E+02
DAV:   4    -0.103473820932E+04   -0.33111E+03   -0.32159E+03  8968   0.233E+02
DAV:   5    -0.107643582280E+04   -0.41698E+02   -0.40564E+02  8680   0.861E+01
DAV:   6    -0.108378626744E+04   -0.73504E+01   -0.71366E+01  8712   0.293E+01    0.612E+01
DAV:   7    -0.813084115942E+03    0.27070E+03   -0.97291E+01  8048   0.596E+01    0.375E+01
DAV:   8    -0.799272130408E+03    0.13812E+02   -0.40582E+02  8568   0.806E+01    0.426E+01
DAV:   9    -0.787858633354E+03    0.11413E+02   -0.11884E+02  8200   0.840E+01    0.135E+01
DAV:  10    -0.793920439414E+03   -0.60618E+01   -0.44063E+01  8464   0.259E+01    0.178E+01
DAV:  11    -0.786777203120E+03    0.71432E+01   -0.14827E+01  8328   0.226E+01    0.582E+00
DAV:  12    -0.786579116841E+03    0.19809E+00   -0.50306E+00  8792   0.983E+00    0.190E+00
DAV:  13    -0.786698798946E+03   -0.11968E+00   -0.89878E-01  8736   0.352E+00    0.170E+00
DAV:  14    -0.786680211021E+03    0.18588E-01   -0.94432E-02  8552   0.174E+00    0.105E+00
DAV:  15    -0.786663626610E+03    0.16584E-01   -0.50236E-02  8528   0.115E+00    0.447E-01
DAV:  16    -0.786667801630E+03   -0.41750E-02   -0.26867E-02  8752   0.866E-01    0.714E-01
DAV:  17    -0.786656449101E+03    0.11353E-01   -0.17963E-02  8736   0.880E-01    0.184E-01
DAV:  18    -0.786653864490E+03    0.25846E-02   -0.66026E-03  8560   0.323E-01    0.124E-01
DAV:  19    -0.786653301222E+03    0.56327E-03   -0.48989E-03  8496   0.296E-01    0.169E-01
DAV:  20    -0.786652704848E+03    0.59637E-03   -0.12487E-03  7936   0.169E-01    0.142E-01
DAV:  21    -0.786652046707E+03    0.65814E-03   -0.10596E-03  7268   0.144E-01    0.648E-02
DAV:  22    -0.786651951343E+03    0.95364E-04   -0.78161E-04  7664   0.110E-01    0.258E-02
DAV:  23    -0.786651880945E+03    0.70398E-04   -0.45282E-05  4324   0.597E-02    0.185E-02
DAV:  24    -0.786651796169E+03    0.84776E-04   -0.23598E-04  6384   0.799E-02    0.233E-02
DAV:  25    -0.786651777930E+03    0.18240E-04   -0.10896E-04  4772   0.499E-02    0.188E-02
DAV:  26    -0.786651753212E+03    0.24718E-04   -0.27861E-05  4080   0.333E-02    0.162E-02
DAV:  27    -0.786651737567E+03    0.15645E-04   -0.45596E-05  4164   0.394E-02
   1 F= -.78665174E+03 E0= -.78665174E+03  d E =-.180071E-36  mag=     0.0000
```

This is critic2's table, with the atoms in order of atomic number. Volumes are in bohr³, each of 0.14818 Å³. The last column has the valence electrons in each basin, and the columns cp, ncp and mult, which label the sites, aren't used. Nor are Pop and Lap, the sums of the whole density and its Laplacian, which the cusps spoil.

```
* Integrated atomic properties
# Integrable properties 1 to 4
# Id   cp   ncp   Name  Z   mult     Volume            Pop             Lap          electrons
  1    1    1      O    8   --   1.27670152E+02  7.98484215E+00  7.95463210E-02  6.00575968E+00
  2    2    2      O    8   --   1.21671351E+02  9.11028663E+00  1.42142531E-01  7.04148975E+00
  3    3    3      O    8   --   8.09315794E+01  9.20284720E+00  5.49325062E-03  7.25629934E+00
  4    4    4      O    8   --   8.03110877E+01  9.25942479E+00  9.42823113E-02  7.25645677E+00
  5    5    5      O    8   --   1.30468586E+02  7.99567478E+00  3.90111191E-02  6.00950948E+00
  6    6    6      O    8   --   1.23418529E+02  9.08519370E+00 -2.76258477E-02  7.04083360E+00
  7    7    7      O    8   --   1.21822211E+02  7.97739192E+00 -1.75598111E-01  6.00695413E+00
  8    8    8      O    8   --   1.25076260E+02  9.17181672E+00 -7.11667146E-03  7.04058531E+00
  9    9    9      O    8   --   8.03530555E+01  9.20297823E+00  9.34518499E-03  7.25621380E+00
  10   10   10     O    8   --   8.16703384E+01  9.25560219E+00  2.32460766E-01  7.25671080E+00
  11   11   11     O    8   --   1.24865928E+02  7.95341471E+00  3.07064575E-01  6.00938204E+00
  12   12   12     O    8   --   1.23494016E+02  9.02174348E+00 -2.09707861E-01  7.04130780E+00
  13   13   13     O    8   --   1.23333485E+02  7.94972781E+00  1.71565788E-01  6.00916869E+00
  14   14   14     O    8   --   1.24820560E+02  9.10614690E+00 -3.89310043E-02  7.04136932E+00
  15   15   15     O    8   --   8.17469421E+01  9.20058718E+00 -4.69824591E-02  7.25698472E+00
  16   16   16     O    8   --   8.13439142E+01  9.26003688E+00  5.05708458E-02  7.25667098E+00
  17   17   17     O    8   --   1.31032416E+02  8.00429449E+00 -6.10660169E-02  6.00755555E+00
  18   18   18     O    8   --   1.23130819E+02  9.07052148E+00 -1.41344623E-01  7.04149876E+00
  19   19   19     O    8   --   1.22850541E+02  8.01879972E+00 -4.91556635E-02  6.00962778E+00
  20   20   20     O    8   --   1.22402539E+02  9.13121216E+00  1.59080767E-02  7.04146243E+00
  21   21   21     O    8   --   8.14427709E+01  9.19842050E+00  2.13692348E-01  7.25713882E+00
  22   22   22     O    8   --   8.18053597E+01  9.25739335E+00 -3.24184021E-02  7.25715025E+00
  23   23   23     O    8   --   1.24437725E+02  7.96434130E+00 -8.75772458E-03  6.00783999E+00
  24   24   24     O    8   --   1.23328014E+02  9.04603264E+00 -6.84390918E-02  7.04138147E+00
  25   25   25     O    8   --   1.30600980E+02  7.95544367E+00 -1.85822654E-01  6.00920663E+00
  26   26   26     O    8   --   1.25051948E+02  9.12221248E+00  1.71265044E-02  7.04110935E+00
  27   27   27     O    8   --   8.17706188E+01  9.20248261E+00 -1.15675496E-01  7.25744760E+00
  28   28   28     O    8   --   8.04102000E+01  9.25875947E+00 -3.68726324E-02  7.25694684E+00
  29   29   29     O    8   --   1.28278955E+02  7.98532787E+00  3.01213227E-02  6.00929275E+00
  30   30   30     O    8   --   1.22252021E+02  9.11780856E+00 -1.80270332E-01  7.04105608E+00
  31   31   31     O    8   --   1.25594721E+02  8.11999691E+00  4.64578060E-01  6.00864425E+00
  32   32   32     O    8   --   1.24055180E+02  9.17743764E+00  6.17880964E-02  7.04059431E+00
  33   33   33     O    8   --   8.03774391E+01  9.20266140E+00 -9.82113858E-02  7.25670193E+00
  34   34   34     O    8   --   8.13001413E+01  9.24724881E+00 -2.48101875E-02  7.25703019E+00
  35   35   35     O    8   --   1.23770210E+02  7.99159851E+00 -2.06142531E-01  6.00997976E+00
  36   36   36     O    8   --   1.22349232E+02  9.08525128E+00  1.13855701E-02  7.04164170E+00
  37   37   37     Ti   22  --   5.03073731E+01  1.89502058E+01  3.38461279E-02  9.70983189E+00
  38   38   38     Ti   22  --   5.01759641E+01  1.98385920E+01  3.72735773E-02  9.70944436E+00
  39   39   39     Ti   22  --   5.02126433E+01  1.90241867E+01  1.90329904E-03  9.70964060E+00
  40   40   40     Ti   22  --   5.02866434E+01  2.00508927E+01 -3.70749312E-03  9.71000545E+00
  41   41   41     Ti   22  --   5.02862894E+01  1.90405088E+01  3.02122557E-02  9.70986847E+00
  42   42   42     Ti   22  --   5.03880615E+01  1.99253982E+01  7.62759191E-02  9.70990765E+00
  43   43   43     Ti   22  --   5.03077564E+01  1.90275263E+01  3.05055793E-02  9.70997738E+00
  44   44   44     Ti   22  --   5.02839876E+01  2.00768484E+01  1.00721013E-01  9.71010665E+00
  45   45   45     Ti   22  --   5.02667886E+01  1.90951732E+01  4.13559415E-02  9.71010637E+00
  46   46   46     Ti   22  --   5.01778601E+01  1.99778941E+01 -3.83545135E-01  9.70958930E+00
  47   47   47     Ti   22  --   5.01870036E+01  1.90855902E+01  3.61513346E-02  9.70978144E+00
  48   48   48     Ti   22  --   5.03666329E+01  2.00848885E+01  1.57064734E-01  9.71016693E+00
  49   49   49     Xe   54  --   3.85166970E+02  5.23352819E+01  3.61275689E-02  7.98699384E+00
  50   50   50     Xe   54  --   4.05802563E+02  5.16410837E+01 -6.31548139E-01  7.98030274E+00
  51   51   51     Xe   54  --   3.84681272E+02  5.18326922E+01  1.04939005E+00  7.98719150E+00
  52   52   52     Xe   54  --   3.98024978E+02  5.18216901E+01 -7.84204305E-01  7.97818687E+00
  53   53   53     Xe   54  --   3.84407045E+02  7.32467305E+01 -1.45661854E+00  7.98886043E+00
  54   54   54     Xe   54  --   3.75119664E+02  5.93121275E+01  5.40447594E-01  7.97238238E+00
  55   55   55     Xe   54  --   3.89088432E+02  5.22899444E+01  5.46074577E-01  7.98854671E+00
  56   56   56     Xe   54  --   3.81228578E+02  5.18083594E+01  2.24983971E-01  7.97319551E+00
  57   57   57     Xe   54  --   3.81934273E+02  5.26619929E+01  8.66968708E-01  7.98642316E+00
  58   58   58     Xe   54  --   3.89402492E+02  5.25287573E+01 -1.21721307E-02  7.98718321E+00
  59   59   59     Xe   54  --   4.09255850E+02  5.33273541E+01 -6.75211754E-01  7.98785696E+00
  60   60   60     Xe   54  --   3.89399602E+02  5.15790835E+01 -9.34287364E-02  7.98545044E+00
------------------------------------------------------------------------------------------------
  Sum                            9.24599855E+03  1.20445776E+03  6.81300849E-12  4.56000003E+02
```

critic2 took 16.8 s, reading the grids included, with 16 threads (AMD EPYC).

The basins hold 456.000 of the cell's 456 valence electrons, and fill 1370.12 of its 1370.12 Å³. An atom's charge is the valence count that the calculation gives it, less the electrons N in its basin. Its radius is that of a sphere of the basin's volume.

The moments are sums of VASP's spin density in soft-edged spheres round the atoms, as large as can be without overlapping (radii O 0.55 Å). They miss the spin between the spheres, so they can lie below VASP's projected moments.

| Site | Atoms | Fractional position | Valence | N | Charge (e) | Volume (Å³) | Radius (Å) | Moment in a sphere (μB) |
| --- | --- | --- | --- | --- | --- | --- | --- | --- |
| Ti1 | 1 | 0.301 0.488 0.472 | 12 | 9.710 | +2.290 | 7.45 | 1.21 | 0.00 |
| Ti2 | 1 | 0.515 0.640 0.580 | 12 | 9.709 | +2.291 | 7.44 | 1.21 | 0.00 |
| Ti3 | 1 | 0.301 0.154 0.472 | 12 | 9.710 | +2.290 | 7.44 | 1.21 | 0.00 |
| Ti4 | 1 | 0.515 0.306 0.580 | 12 | 9.710 | +2.290 | 7.45 | 1.21 | 0.00 |
| Ti5 | 1 | 0.301 0.821 0.472 | 12 | 9.710 | +2.290 | 7.45 | 1.21 | 0.00 |
| Ti6 | 1 | 0.515 0.973 0.580 | 12 | 9.710 | +2.290 | 7.47 | 1.21 | 0.00 |
| Ti7 | 1 | 0.801 0.487 0.472 | 12 | 9.710 | +2.290 | 7.45 | 1.21 | 0.00 |
| Ti8 | 1 | 0.016 0.640 0.580 | 12 | 9.710 | +2.290 | 7.45 | 1.21 | 0.00 |
| Ti9 | 1 | 0.800 0.154 0.473 | 12 | 9.710 | +2.290 | 7.45 | 1.21 | 0.00 |
| Ti10 | 1 | 0.015 0.306 0.580 | 12 | 9.710 | +2.290 | 7.44 | 1.21 | 0.00 |
| Ti11 | 1 | 0.801 0.821 0.473 | 12 | 9.710 | +2.290 | 7.44 | 1.21 | 0.00 |
| Ti12 | 1 | 0.015 0.973 0.580 | 12 | 9.710 | +2.290 | 7.46 | 1.21 | 0.00 |
| Xe1 | 1 | 0.330 0.147 0.116 | 8 | 7.987 | +0.013 | 57.08 | 2.39 | 0.00 |
| Xe2 | 1 | 0.199 0.074 0.782 | 8 | 7.980 | +0.020 | 60.13 | 2.43 | 0.00 |
| Xe3 | 1 | 0.619 0.136 0.282 | 8 | 7.987 | +0.013 | 57.00 | 2.39 | 0.00 |
| Xe4 | 1 | 0.706 0.828 0.778 | 8 | 7.978 | +0.022 | 58.98 | 2.41 | 0.00 |
| Xe5 | 1 | 0.111 0.376 0.276 | 8 | 7.989 | +0.011 | 56.96 | 2.39 | 0.00 |
| Xe6 | 1 | 0.702 0.318 0.767 | 8 | 7.972 | +0.028 | 55.59 | 2.37 | 0.00 |
| Xe7 | 1 | 0.615 0.619 0.277 | 8 | 7.989 | +0.011 | 57.66 | 2.40 | 0.00 |
| Xe8 | 1 | 0.207 0.584 0.768 | 8 | 7.973 | +0.027 | 56.49 | 2.38 | 0.00 |
| Xe9 | 1 | 0.113 0.872 0.284 | 8 | 7.986 | +0.014 | 56.60 | 2.38 | 0.00 |
| Xe10 | 1 | 0.324 0.652 0.112 | 8 | 7.987 | +0.013 | 57.70 | 2.40 | 0.00 |
| Xe11 | 1 | 0.834 0.400 0.097 | 8 | 7.988 | +0.012 | 60.65 | 2.44 | 0.00 |
| Xe12 | 1 | 0.828 0.901 0.112 | 8 | 7.986 | +0.014 | 57.70 | 2.40 | 0.00 |
| O1 | 1 | 0.494 0.753 0.940 | 6 | 6.006 | -0.006 | 18.92 | 1.65 | +0.58 |
| O2 | 1 | 0.499 0.466 0.630 | 6 | 7.042 | -1.042 | 18.03 | 1.63 | 0.00 |
| O3 | 1 | 0.541 0.484 0.502 | 6 | 7.256 | -1.256 | 11.99 | 1.42 | 0.00 |
| O4 | 1 | 0.275 0.644 0.550 | 6 | 7.256 | -1.256 | 11.90 | 1.42 | 0.00 |
| O5 | 1 | 0.702 0.091 0.915 | 6 | 6.010 | -0.010 | 19.33 | 1.66 | +0.58 |
| O6 | 1 | 0.316 0.661 0.423 | 6 | 7.041 | -1.041 | 18.29 | 1.63 | 0.00 |
| O7 | 1 | 0.954 0.393 0.915 | 6 | 6.007 | -0.007 | 18.05 | 1.63 | -0.58 |
| O8 | 1 | 0.499 0.133 0.630 | 6 | 7.041 | -1.041 | 18.53 | 1.64 | 0.00 |
| O9 | 1 | 0.541 0.150 0.502 | 6 | 7.256 | -1.256 | 11.91 | 1.42 | 0.00 |
| O10 | 1 | 0.275 0.310 0.550 | 6 | 7.257 | -1.257 | 12.10 | 1.42 | 0.00 |
| O11 | 1 | 0.634 0.754 0.965 | 6 | 6.009 | -0.009 | 18.50 | 1.64 | +0.58 |
| O12 | 1 | 0.319 0.327 0.423 | 6 | 7.041 | -1.041 | 18.30 | 1.63 | 0.00 |
| O13 | 1 | 0.681 0.122 0.972 | 6 | 6.009 | -0.009 | 18.28 | 1.63 | +0.58 |
| O14 | 1 | 0.498 0.800 0.630 | 6 | 7.041 | -1.041 | 18.50 | 1.64 | 0.00 |
| O15 | 1 | 0.541 0.817 0.502 | 6 | 7.257 | -1.257 | 12.11 | 1.42 | 0.00 |
| O16 | 1 | 0.275 0.977 0.551 | 6 | 7.257 | -1.257 | 12.05 | 1.42 | 0.00 |
| O17 | 1 | 0.382 0.400 0.914 | 6 | 6.008 | -0.008 | 19.42 | 1.67 | +0.58 |
| O18 | 1 | 0.317 0.994 0.423 | 6 | 7.042 | -1.042 | 18.25 | 1.63 | 0.00 |
| O19 | 1 | 0.056 0.710 0.972 | 6 | 6.010 | -0.010 | 18.20 | 1.63 | -0.58 |
| O20 | 1 | 0.000 0.466 0.629 | 6 | 7.042 | -1.042 | 18.14 | 1.63 | 0.00 |
| O21 | 1 | 0.041 0.483 0.502 | 6 | 7.257 | -1.257 | 12.07 | 1.42 | 0.00 |
| O22 | 1 | 0.775 0.644 0.551 | 6 | 7.257 | -1.257 | 12.12 | 1.43 | 0.00 |
| O23 | 1 | 0.109 0.094 0.965 | 6 | 6.008 | -0.008 | 18.44 | 1.64 | -0.58 |
| O24 | 1 | 0.818 0.661 0.423 | 6 | 7.041 | -1.041 | 18.28 | 1.63 | 0.00 |
| O25 | 1 | 0.366 0.408 0.972 | 6 | 6.009 | -0.009 | 19.35 | 1.67 | +0.58 |
| O26 | 1 | 0.999 0.133 0.630 | 6 | 7.041 | -1.041 | 18.53 | 1.64 | 0.00 |
| O27 | 1 | 0.041 0.150 0.502 | 6 | 7.257 | -1.257 | 12.12 | 1.42 | 0.00 |
| O28 | 1 | 0.775 0.310 0.550 | 6 | 7.257 | -1.257 | 11.92 | 1.42 | 0.00 |
| O29 | 1 | 0.059 0.761 0.917 | 6 | 6.009 | -0.009 | 19.01 | 1.66 | -0.58 |
| O30 | 1 | 0.815 0.327 0.423 | 6 | 7.041 | -1.041 | 18.12 | 1.63 | 0.00 |
| O31 | 1 | 0.260 0.043 0.956 | 6 | 6.009 | -0.009 | 18.61 | 1.64 | -0.58 |
| O32 | 1 | 0.000 0.800 0.630 | 6 | 7.041 | -1.041 | 18.38 | 1.64 | 0.00 |
| O33 | 1 | 0.041 0.817 0.502 | 6 | 7.257 | -1.257 | 11.91 | 1.42 | 0.00 |
| O34 | 1 | 0.775 0.977 0.551 | 6 | 7.257 | -1.257 | 12.05 | 1.42 | 0.00 |
| O35 | 1 | 0.813 0.460 0.918 | 6 | 6.010 | -0.010 | 18.34 | 1.64 | -0.58 |
| O36 | 1 | 0.817 0.994 0.423 | 6 | 7.042 | -1.042 | 18.13 | 1.63 | 0.00 |

For an error bar the charges were found again in r²SCAN with lighter settings: 500 eV, a 2×1×1 mesh, a grid of 90×108×250 points and no rVV10.

```
* Integrated atomic properties
# Integrable properties 1 to 4
# Id   cp   ncp   Name  Z   mult     Volume            Pop             Lap          electrons
  1    1    1      O    8   --   1.27963855E+02  7.95132342E+00  3.99478416E-01  6.00743084E+00
  2    2    2      O    8   --   1.21960578E+02  8.97626142E+00 -5.37623477E-02  7.03711526E+00
  3    3    3      O    8   --   8.09855313E+01  9.17681286E+00  3.19727947E-01  7.25625999E+00
  4    4    4      O    8   --   8.03825478E+01  9.15684321E+00  1.67132476E-01  7.25623053E+00
  5    5    5      O    8   --   1.30371480E+02  8.13973127E+00  1.29492081E-02  6.00917824E+00
  6    6    6      O    8   --   1.23689399E+02  8.93092118E+00  9.68255133E-02  7.03647242E+00
  7    7    7      O    8   --   1.21852480E+02  7.97044618E+00 -1.53047286E-01  6.00749737E+00
  8    8    8      O    8   --   1.25369243E+02  8.96983913E+00  1.10869600E-01  7.03616859E+00
  9    9    9      O    8   --   8.04297857E+01  9.18850948E+00  3.19516164E-01  7.25593112E+00
  10   10   10     O    8   --   8.16757322E+01  9.16171283E+00  4.09596630E-01  7.25610590E+00
  11   11   11     O    8   --   1.25278185E+02  7.99778292E+00 -8.68202129E-02  6.00913506E+00
  12   12   12     O    8   --   1.23672803E+02  8.95576996E+00  9.27809956E-02  7.03671694E+00
  13   13   13     O    8   --   1.23568126E+02  8.08251445E+00 -2.41717141E-01  6.01036043E+00
  14   14   14     O    8   --   1.25097885E+02  8.96427771E+00  8.01498866E-02  7.03694615E+00
  15   15   15     O    8   --   8.18011148E+01  9.18877828E+00  2.85217854E-01  7.25708265E+00
  16   16   16     O    8   --   8.13881902E+01  9.16343745E+00  4.54993661E-01  7.25641655E+00
  17   17   17     O    8   --   1.31384575E+02  7.94230412E+00 -7.90366278E-01  6.00879237E+00
  18   18   18     O    8   --   1.23443148E+02  8.93647960E+00 -2.94697544E-01  7.03715075E+00
  19   19   19     O    8   --   1.23081208E+02  8.05483357E+00  3.91536501E-02  6.00956835E+00
  20   20   20     O    8   --   1.22709919E+02  8.98512007E+00 -9.08684925E-02  7.03712505E+00
  21   21   21     O    8   --   8.14849076E+01  9.20210696E+00  4.49846247E-01  7.25711239E+00
  22   22   22     O    8   --   8.18531356E+01  9.16548168E+00  4.04032608E-01  7.25690887E+00
  23   23   23     O    8   --   1.24592772E+02  7.99958666E+00  7.95472689E-03  6.00747159E+00
  24   24   24     O    8   --   1.23587127E+02  8.94029889E+00  9.60677800E-02  7.03694988E+00
  25   25   25     O    8   --   1.30432176E+02  8.58512288E+00  5.02020117E-01  6.00864967E+00
  26   26   26     O    8   --   1.25286423E+02  8.96689011E+00  1.06301073E-01  7.03659194E+00
  27   27   27     O    8   --   8.17981549E+01  9.18258303E+00  3.49901945E-01  7.25714733E+00
  28   28   28     O    8   --   8.04436506E+01  9.15899928E+00  2.99441053E-01  7.25633829E+00
  29   29   29     O    8   --   1.28244671E+02  8.00974589E+00  1.78991439E-01  6.00928497E+00
  30   30   30     O    8   --   1.22477444E+02  8.95435511E+00 -1.56457252E-01  7.03660168E+00
  31   31   31     O    8   --   1.25615576E+02  7.96299122E+00  8.79139452E-01  6.00965909E+00
  32   32   32     O    8   --   1.24350509E+02  8.97664778E+00 -2.81222867E-01  7.03623520E+00
  33   33   33     O    8   --   8.04718449E+01  9.18236284E+00  2.35902589E-01  7.25676126E+00
  34   34   34     O    8   --   8.13527435E+01  9.16644384E+00  4.44026204E-01  7.25676016E+00
  35   35   35     O    8   --   1.23812522E+02  7.95276766E+00  1.94928613E-01  6.00940122E+00
  36   36   36     O    8   --   1.22640756E+02  8.94109663E+00 -5.92168411E-03  7.03727455E+00
  37   37   37     Ti   22  --   4.99648614E+01  2.01587553E+01 -2.37309015E-01  9.71398852E+00
  38   38   38     Ti   22  --   4.98575554E+01  1.99564645E+01 -5.07504680E-01  9.71383411E+00
  39   39   39     Ti   22  --   4.98991286E+01  1.99795955E+01 -2.55901060E-01  9.71388436E+00
  40   40   40     Ti   22  --   4.99561292E+01  1.99446670E+01 -4.89007227E-01  9.71438381E+00
  41   41   41     Ti   22  --   4.99486480E+01  1.99896975E+01 -4.42240108E-01  9.71400191E+00
  42   42   42     Ti   22  --   5.00470044E+01  1.99218295E+01 -4.20853437E-01  9.71436275E+00
  43   43   43     Ti   22  --   4.99726995E+01  1.99981728E+01 -1.94145184E-01  9.71416978E+00
  44   44   44     Ti   22  --   4.99457917E+01  1.96855472E+01 -3.68571300E-01  9.71444078E+00
  45   45   45     Ti   22  --   4.99428032E+01  2.00685401E+01 -4.87095256E-01  9.71430770E+00
  46   46   46     Ti   22  --   4.98661577E+01  1.99021959E+01 -5.72586174E-01  9.71404311E+00
  47   47   47     Ti   22  --   4.98734690E+01  1.98225705E+01 -2.31179514E-01  9.71401336E+00
  48   48   48     Ti   22  --   5.00300484E+01  1.98408766E+01 -4.68867638E-01  9.71460631E+00
  49   49   49     Xe   54  --   3.85032679E+02  5.45956220E+01 -6.11428406E-01  7.98738183E+00
  50   50   50     Xe   54  --   4.05668210E+02  5.30155007E+01 -1.82852099E-01  7.97994902E+00
  51   51   51     Xe   54  --   3.84639465E+02  5.00014102E+01  2.12231250E-01  7.98730694E+00
  52   52   52     Xe   54  --   3.97816445E+02  4.91629019E+01  1.88498361E-01  7.97785538E+00
  53   53   53     Xe   54  --   3.84384811E+02  5.34866831E+01 -8.34377613E-01  7.98882030E+00
  54   54   54     Xe   54  --   3.74868675E+02  5.14397251E+01 -4.24839515E-01  7.97201429E+00
  55   55   55     Xe   54  --   3.89155603E+02  5.17773418E+01 -1.56953494E-01  7.98875020E+00
  56   56   56     Xe   54  --   3.80950322E+02  5.39854139E+01  1.26698411E-01  7.97266973E+00
  57   57   57     Xe   54  --   3.81841982E+02  5.75384917E+01  6.73434762E-01  7.98627044E+00
  58   58   58     Xe   54  --   3.89244681E+02  5.27170278E+01 -3.11695723E-01  7.98752461E+00
  59   59   59     Xe   54  --   4.09416183E+02  5.65827331E+01  8.29482673E-01  7.98891701E+00
  60   60   60     Xe   54  --   3.89124998E+02  5.11830755E+01  3.84997244E-01  7.98564826E+00
------------------------------------------------------------------------------------------------
  Sum                            9.24599855E+03  1.18899602E+03 -6.84952095E-13  4.55999977E+02
```

critic2 took 9.3 s, reading the grids included, with 16 threads (AMD EPYC).

Then they were found with those settings in the hybrid HSE06.

```
       N       E                     dE             d eps       ncg     rms          rms(c)
DAV:   1    -0.508164158986E+03   -0.50816E+03   -0.11734E+01  3472   0.210E+01    0.719E+00
DAV:   2    -0.508053399215E+03    0.11076E+00   -0.77661E-01  4128   0.510E+00    0.555E+00
DAV:   3    -0.507966839414E+03    0.86560E-01   -0.30344E-01  4200   0.298E+00    0.426E+00
DAV:   4    -0.507961782314E+03    0.50571E-02   -0.57819E-02  3776   0.132E+00    0.323E+00
DAV:   5    -0.507948289489E+03    0.13493E-01   -0.21140E-02  3400   0.640E-01    0.237E+00
DAV:   6    -0.507944286996E+03    0.40025E-02   -0.11634E-02  2944   0.418E-01    0.175E+00
DAV:   7    -0.507942855097E+03    0.14319E-02   -0.33197E-03  1960   0.319E-01    0.131E+00
DAV:   8    -0.507941893445E+03    0.96165E-03   -0.17408E-03  1760   0.262E-01    0.973E-01
DAV:   9    -0.507941418372E+03    0.47507E-03   -0.11525E-03  1568   0.270E-01    0.725E-01
DAV:  10    -0.507941168524E+03    0.24985E-03   -0.11192E-03  1392   0.237E-01    0.538E-01
DAV:  11    -0.507941020833E+03    0.14769E-03   -0.88269E-04  1360   0.256E-01    0.398E-01
DAV:  12    -0.507940930275E+03    0.90558E-04   -0.81700E-04  1360   0.215E-01    0.293E-01
DAV:  13    -0.507940865681E+03    0.64595E-04   -0.67866E-04  1336   0.226E-01    0.215E-01
DAV:  14    -0.507940815896E+03    0.49784E-04   -0.59259E-04  1312   0.183E-01
   1 F= -.50794082E+03 E0= -.50794082E+03  d E =-.384792E-38  mag=     0.0000
```

```
* Integrated atomic properties
# Integrable properties 1 to 4
# Id   cp   ncp   Name  Z   mult     Volume            Pop             Lap          electrons
  1    1    1      O    8   --   1.28145308E+02  7.95113449E+00  4.48266418E-01  6.00637015E+00
  2    2    2      O    8   --   1.22748505E+02  9.01342066E+00 -3.88819279E-02  7.07498251E+00
  3    3    3      O    8   --   8.11152699E+01  9.21266930E+00  3.13042872E-01  7.29248045E+00
  4    4    4      O    8   --   8.05244233E+01  9.19257373E+00  1.88063023E-01  7.29230096E+00
  5    5    5      O    8   --   1.30595152E+02  8.13857116E+00 -5.25404498E-03  6.00688309E+00
  6    6    6      O    8   --   1.24483635E+02  8.96822219E+00  6.76282801E-02  7.07440476E+00
  7    7    7      O    8   --   1.21984983E+02  7.97040501E+00 -1.74999399E-01  6.00679872E+00
  8    8    8      O    8   --   1.26145084E+02  9.00683909E+00  1.17902530E-01  7.07393180E+00
  9    9    9      O    8   --   8.05686816E+01  9.22427769E+00  3.07594310E-01  7.29207053E+00
  10   10   10     O    8   --   8.17692541E+01  9.19745647E+00  4.13405600E-01  7.29222525E+00
  11   11   11     O    8   --   1.25486290E+02  7.99814107E+00 -7.37263130E-02  6.00846576E+00
  12   12   12     O    8   --   1.24464303E+02  8.99311169E+00  8.53295144E-02  7.07467336E+00
  13   13   13     O    8   --   1.23777541E+02  8.08332824E+00 -2.35449880E-01  6.00983288E+00
  14   14   14     O    8   --   1.25874486E+02  9.00127497E+00  1.00420855E-01  7.07471603E+00
  15   15   15     O    8   --   8.18984861E+01  9.22462953E+00  2.78479942E-01  7.29331803E+00
  16   16   16     O    8   --   8.14921252E+01  9.19918937E+00  4.54593672E-01  7.29254644E+00
  17   17   17     O    8   --   1.31549975E+02  7.94101784E+00 -7.95849550E-01  6.00657387E+00
  18   18   18     O    8   --   1.24261358E+02  8.97385223E+00 -3.25609984E-01  7.07515305E+00
  19   19   19     O    8   --   1.23301551E+02  8.05552610E+00  5.79972381E-02  6.00944313E+00
  20   20   20     O    8   --   1.23502829E+02  9.02227429E+00 -1.21537136E-01  7.07498383E+00
  21   21   21     O    8   --   8.16017212E+01  9.23793480E+00  4.43354852E-01  7.29332893E+00
  22   22   22     O    8   --   8.19495267E+01  9.20122964E+00  4.10507830E-01  7.29303492E+00
  23   23   23     O    8   --   1.24772505E+02  7.99955459E+00  4.67225910E-03  6.00652769E+00
  24   24   24     O    8   --   1.24380054E+02  8.97757271E+00  8.77712532E-02  7.07489614E+00
  25   25   25     O    8   --   1.30814527E+02  8.58631701E+00  5.28431027E-01  6.00854209E+00
  26   26   26     O    8   --   1.26065013E+02  9.00392806E+00  1.44938266E-01  7.07437924E+00
  27   27   27     O    8   --   8.19017323E+01  9.21839224E+00  3.41176047E-01  7.29333030E+00
  28   28   28     O    8   --   8.05861352E+01  9.19471135E+00  3.08155397E-01  7.29239778E+00
  29   29   29     O    8   --   1.28448996E+02  8.00855342E+00  1.72651502E-01  6.00754620E+00
  30   30   30     O    8   --   1.23255395E+02  8.99162360E+00 -1.42765188E-01  7.07451038E+00
  31   31   31     O    8   --   1.25774388E+02  7.96308613E+00  9.17608573E-01  6.00888926E+00
  32   32   32     O    8   --   1.25127464E+02  9.01364742E+00 -2.54662534E-01  7.07401590E+00
  33   33   33     O    8   --   8.06147564E+01  9.21816078E+00  2.20286904E-01  7.29291989E+00
  34   34   34     O    8   --   8.14676137E+01  9.20220213E+00  4.45740974E-01  7.29288765E+00
  35   35   35     O    8   --   1.23959763E+02  7.95282592E+00  1.53454174E-01  6.00879803E+00
  36   36   36     O    8   --   1.23455673E+02  8.97847817E+00  1.66497921E-04  7.07527774E+00
  37   37   37     Ti   22  --   4.93325627E+01  2.00850744E+01 -2.53653957E-01  9.64161846E+00
  38   38   38     Ti   22  --   4.92280526E+01  1.98827330E+01 -5.22127794E-01  9.64137341E+00
  39   39   39     Ti   22  --   4.92692125E+01  1.99059293E+01 -2.50586332E-01  9.64150434E+00
  40   40   40     Ti   22  --   4.93232381E+01  1.98708817E+01 -5.09246976E-01  9.64191562E+00
  41   41   41     Ti   22  --   4.93155819E+01  1.99160311E+01 -4.31681079E-01  9.64159028E+00
  42   42   42     Ti   22  --   4.94082384E+01  1.98481489E+01 -4.39844750E-01  9.64193329E+00
  43   43   43     Ti   22  --   4.93407283E+01  1.99245385E+01 -2.09647674E-01  9.64179431E+00
  44   44   44     Ti   22  --   4.93129117E+01  1.96117706E+01 -3.83339202E-01  9.64197708E+00
  45   45   45     Ti   22  --   4.93115781E+01  1.99948662E+01 -4.80335748E-01  9.64191152E+00
  46   46   46     Ti   22  --   4.92369496E+01  1.98284363E+01 -5.84705114E-01  9.64159874E+00
  47   47   47     Ti   22  --   4.92428889E+01  1.97489019E+01 -2.25037846E-01  9.64159833E+00
  48   48   48     Ti   22  --   4.93917746E+01  1.97671937E+01 -4.83852360E-01  9.64217093E+00
  49   49   49     Xe   54  --   3.84459059E+02  5.45960562E+01 -6.38291357E-01  7.98455341E+00
  50   50   50     Xe   54  --   4.05207108E+02  5.30164319E+01 -1.95052387E-01  7.98072700E+00
  51   51   51     Xe   54  --   3.84359107E+02  5.00024537E+01  1.99747651E-01  7.98729745E+00
  52   52   52     Xe   54  --   3.97258521E+02  4.91640356E+01  2.07089404E-01  7.97855853E+00
  53   53   53     Xe   54  --   3.84163651E+02  5.34875869E+01 -7.66006429E-01  7.98878676E+00
  54   54   54     Xe   54  --   3.74112901E+02  5.14407636E+01 -3.87996769E-01  7.97269446E+00
  55   55   55     Xe   54  --   3.88946394E+02  5.17783079E+01 -1.67823054E-01  7.98870237E+00
  56   56   56     Xe   54  --   3.80218559E+02  5.39864943E+01  1.06354106E-01  7.97362071E+00
  57   57   57     Xe   54  --   3.81506035E+02  5.75394916E+01  7.02833442E-01  7.98630184E+00
  58   58   58     Xe   54  --   3.88684382E+02  5.27173622E+01 -3.30576623E-01  7.98467866E+00
  59   59   59     Xe   54  --   4.08964263E+02  5.65834376E+01  8.41903743E-01  7.98636196E+00
  60   60   60     Xe   54  --   3.88540344E+02  5.11840333E+01  3.58973247E-01  7.98327070E+00
------------------------------------------------------------------------------------------------
  Sum                            9.24599855E+03  1.18899709E+03 -8.73212613E-12  4.55999977E+02
```

The error bar is the root of the sum of the squares of the two changes in each element's mean. It covers the settings and the choice between these two functionals, and not the choice of how to divide space.

| Element | First run (e) | Lighter settings (e) | HSE06 (e) | ± |
| --- | --- | --- | --- | --- |
| Ti | +2.290 | +2.286 | +2.358 | 0.073 |
| Xe | +0.016 | +0.016 | +0.017 | 0.001 |
| O | -0.769 | -0.767 | -0.792 | 0.024 |

Hirshfeld's rule divides space otherwise. It shares the density at each point among the atoms in proportion to their free, neutral densities, and usually gives smaller charges. Here it was applied to the smooth valence density of the first run.

```
* Integrated atomic properties
# Integrable properties 1 to 4
# Id   cp   ncp   Name  Z   mult     Volume            Pop             Lap          electrons
  1    1    1      O    8   --   1.28150361E+02  7.98373565E+00 -4.10597275E-02  6.00460122E+00
  2    2    2      O    8   --   7.32253851E+01  8.39017612E+00 -1.94403930E+00  6.32263172E+00
  3    3    3      O    8   --   4.91992071E+01  8.25114901E+00 -2.63298841E+00  6.30712957E+00
  4    4    4      O    8   --   4.90867221E+01  8.30761983E+00 -2.64114683E+00  6.30718871E+00
  5    5    5      O    8   --   1.29479661E+02  7.99355195E+00 -4.34306127E-02  6.00734209E+00
  6    6    6      O    8   --   7.43785010E+01  8.36497334E+00 -1.94587092E+00  6.32186690E+00
  7    7    7      O    8   --   1.22151392E+02  7.97669428E+00 -3.16856807E-02  6.00620839E+00
  8    8    8      O    8   --   7.51507721E+01  8.45143508E+00 -1.94868111E+00  6.32148641E+00
  9    9    9      O    8   --   4.90830749E+01  8.25130243E+00 -2.63274984E+00  6.30706881E+00
  10   10   10     O    8   --   4.92952792E+01  8.30339838E+00 -2.64155539E+00  6.30704128E+00
  11   11   11     O    8   --   1.25060694E+02  7.95064076E+00 -3.17898908E-02  6.00655063E+00
  12   12   12     O    8   --   7.45873563E+01  8.30109919E+00 -1.93766178E+00  6.32192044E+00
  13   13   13     O    8   --   1.23684043E+02  7.94767940E+00 -3.05950606E-02  6.00707802E+00
  14   14   14     O    8   --   7.49174587E+01  8.38540983E+00 -1.94273669E+00  6.32191290E+00
  15   15   15     O    8   --   4.93157181E+01  8.24818120E+00 -2.63392893E+00  6.30710649E+00
  16   16   16     O    8   --   4.92587178E+01  8.30795289E+00 -2.64161300E+00  6.30711989E+00
  17   17   17     O    8   --   1.30715824E+02  8.00328413E+00 -4.07027890E-02  6.00650741E+00
  18   18   18     O    8   --   7.39582395E+01  8.35016098E+00 -1.94417787E+00  6.32238584E+00
  19   19   19     O    8   --   1.22913538E+02  8.01671221E+00 -4.19156551E-02  6.00749226E+00
  20   20   20     O    8   --   7.36016944E+01  8.41101183E+00 -1.94531717E+00  6.32252086E+00
  21   21   21     O    8   --   4.93044919E+01  8.24598425E+00 -2.63341680E+00  6.30722879E+00
  22   22   22     O    8   --   4.93307450E+01  8.30483428E+00 -2.64216484E+00  6.30712469E+00
  23   23   23     O    8   --   1.24387027E+02  7.96305472E+00 -1.60208610E-02  6.00650478E+00
  24   24   24     O    8   --   7.42903210E+01  8.32545826E+00 -1.94085306E+00  6.32206019E+00
  25   25   25     O    8   --   1.30238959E+02  7.95381534E+00 -2.34225896E-02  6.00753765E+00
  26   26   26     O    8   --   7.51146342E+01  8.40150065E+00 -1.94295057E+00  6.32168033E+00
  27   27   27     O    8   --   4.93404689E+01  8.24965554E+00 -2.63460281E+00  6.30714888E+00
  28   28   28     O    8   --   4.91279137E+01  8.30653140E+00 -2.64111588E+00  6.30725365E+00
  29   29   29     O    8   --   1.27629197E+02  7.98299444E+00 -3.42584460E-02  6.00691605E+00
  30   30   30     O    8   --   7.40384595E+01  8.39747498E+00 -1.94981128E+00  6.32197241E+00
  31   31   31     O    8   --   1.25579466E+02  8.11809055E+00 -5.32556933E-02  6.00667685E+00
  32   32   32     O    8   --   7.45840468E+01  8.45717429E+00 -1.94973472E+00  6.32160705E+00
  33   33   33     O    8   --   4.91099867E+01  8.25063246E+00 -2.63266724E+00  6.30720266E+00
  34   34   34     O    8   --   4.92783919E+01  8.29487961E+00 -2.64003880E+00  6.30719255E+00
  35   35   35     O    8   --   1.23414039E+02  7.98890043E+00 -3.80381566E-02  6.00722376E+00
  36   36   36     O    8   --   7.35750012E+01  8.36489603E+00 -1.94613575E+00  6.32252796E+00
  37   37   37     Ti   22  --   1.41959065E+02  2.06526734E+01  4.64672618E+00  1.14080568E+01
  38   38   38     Ti   22  --   1.40839433E+02  2.15432319E+01  4.64442563E+00  1.14097267E+01
  39   39   39     Ti   22  --   1.41159814E+02  2.07281387E+01  4.64691614E+00  1.14092977E+01
  40   40   40     Ti   22  --   1.40889375E+02  2.17546740E+01  4.64190257E+00  1.14094258E+01
  41   41   41     Ti   22  --   1.41184703E+02  2.07443644E+01  4.64951626E+00  1.14093982E+01
  42   42   42     Ti   22  --   1.43780016E+02  2.16260700E+01  4.63942434E+00  1.14063746E+01
  43   43   43     Ti   22  --   1.41505849E+02  2.07302848E+01  4.64823853E+00  1.14084812E+01
  44   44   44     Ti   22  --   1.41032325E+02  2.17805802E+01  4.64296711E+00  1.14094978E+01
  45   45   45     Ti   22  --   1.40364626E+02  2.07992319E+01  4.65139186E+00  1.14098440E+01
  46   46   46     Ti   22  --   1.41107002E+02  2.16824294E+01  4.64327883E+00  1.14097750E+01
  47   47   47     Ti   22  --   1.40955923E+02  2.07900038E+01  4.64773463E+00  1.14098678E+01
  48   48   48     Ti   22  --   1.43302966E+02  2.17856901E+01  4.63714344E+00  1.14067534E+01
  49   49   49     Xe   54  --   3.86206341E+02  5.23388237E+01  5.94370328E-02  7.99061400E+00
  50   50   50     Xe   54  --   3.88665079E+02  5.16044427E+01 -4.00754203E-02  7.94420168E+00
  51   51   51     Xe   54  --   3.70065406E+02  5.17836720E+01 -1.00016800E-01  7.93902554E+00
  52   52   52     Xe   54  --   3.81498764E+02  5.17823417E+01 -3.89716620E-02  7.93950077E+00
  53   53   53     Xe   54  --   3.68391090E+02  7.32051577E+01 -8.47177783E-02  7.94793848E+00
  54   54   54     Xe   54  --   3.61750415E+02  5.92634060E+01 -4.50401172E-02  7.92473734E+00
  55   55   55     Xe   54  --   3.73172368E+02  5.22467709E+01 -8.77091688E-02  7.94605593E+00
  56   56   56     Xe   54  --   3.67333513E+02  5.17606471E+01 -4.78754336E-02  7.92648552E+00
  57   57   57     Xe   54  --   3.67616094E+02  5.26105611E+01 -1.04575260E-01  7.93592369E+00
  58   58   58     Xe   54  --   3.89873188E+02  5.25315417E+01  5.69523792E-02  7.99004414E+00
  59   59   59     Xe   54  --   4.07856231E+02  5.33281036E+01  4.49795060E-02  7.98864879E+00
  60   60   60     Xe   54  --   3.89932174E+02  5.15828758E+01  6.00813874E-02  7.98931006E+00
------------------------------------------------------------------------------------------------
  Sum                            9.24599855E+03  1.20445776E+03  5.38329485E-10  4.56000003E+02
```

critic2 took 18.5 s, reading the grids included, with 16 threads (AMD EPYC).

| Element | Valence | Mean N | Hirshfeld charge (e) | Bader charge (e) |
| --- | --- | --- | --- | --- |
| Ti | 12 | 11.409 | +0.591 | +2.290 |
| Xe | 8 | 7.955 | +0.045 | +0.016 |
| O | 6 | 6.212 | -0.212 | -0.769 |

The nominal charges are oxidation states that were assumed with the composition, and not calculated, so they need not be this structure's. Against them the mean Bader charges are Ti +2.29 for +4 (57%), Xe +0.02 for +2 (1%) and O -0.77 for -2 (38%).

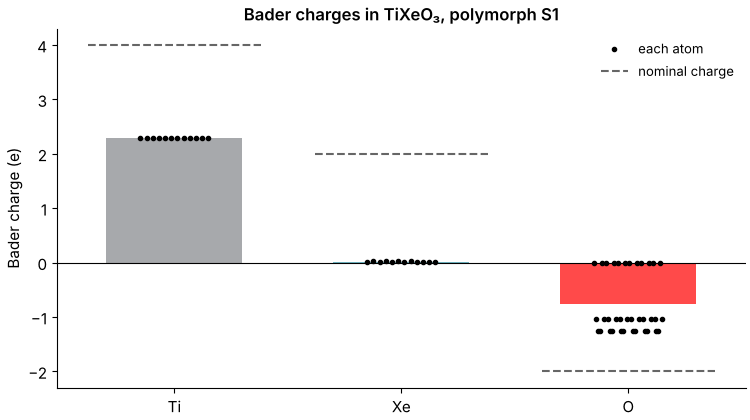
The Bader charge of each atom (dots) and each element's mean (bars), with the assumed nominal charges (dashed).

Neighbours are pairs with no third atom in the sphere that they span, and within 1.2 times either atom's nearest distance, with each distance scaled by the two covalent radii. A contact with under a fifth of the density of the densest one between the same elements is left out, as is one whose line dips twice. Along each pair's straight line the density of all electrons was interpolated, and its least value found. That lies close to the bond critical point of an unbent bond. It is low where closed shells touch, and higher where electrons are shared. Its place divides the distance into two radii.

| Pair | Distance (Å) | In the cell | Least density (e/Å³) | First radius (Å) | Second radius (Å) |
| --- | --- | --- | --- | --- | --- |
| O1–O11 | 1.209 | 1 | 3.732 | 0.60 | 0.60 |
| O13–O5 | 1.209 | 1 | 3.726 | 0.60 | 0.60 |
| O17–O25 | 1.209 | 1 | 3.729 | 0.60 | 0.60 |
| O19–O29 | 1.209 | 1 | 3.724 | 0.60 | 0.60 |
| O23–O31 | 1.209 | 1 | 3.733 | 0.60 | 0.60 |
| O35–O7 | 1.209 | 1 | 3.731 | 0.60 | 0.60 |
| Ti2–O2 | 1.812 | 1 | 1.044 | 0.92 | 0.89 |
| Ti3–O18 | 1.812 | 1 | 1.044 | 0.92 | 0.89 |
| Ti4–O2 | 1.812 | 1 | 1.045 | 0.92 | 0.89 |
| Ti8–O20 | 1.812 | 1 | 1.044 | 0.92 | 0.89 |
| Ti9–O36 | 1.812 | 1 | 1.044 | 0.92 | 0.89 |
| Ti10–O20 | 1.812 | 1 | 1.044 | 0.92 | 0.89 |
| Ti11–O36 | 1.812 | 1 | 1.043 | 0.92 | 0.89 |
| Ti11–O24 | 1.812 | 1 | 1.043 | 0.92 | 0.89 |
| Ti1–O6 | 1.813 | 1 | 1.042 | 0.92 | 0.89 |
| Ti1–O12 | 1.813 | 1 | 1.042 | 0.92 | 0.89 |
| Ti2–O14 | 1.813 | 1 | 1.041 | 0.92 | 0.89 |
| Ti3–O12 | 1.813 | 1 | 1.042 | 0.92 | 0.89 |
| Ti4–O8 | 1.813 | 1 | 1.041 | 0.92 | 0.89 |
| Ti5–O6 | 1.813 | 1 | 1.043 | 0.92 | 0.89 |
| Ti5–O18 | 1.813 | 1 | 1.043 | 0.92 | 0.89 |
| Ti6–O8 | 1.813 | 1 | 1.042 | 0.92 | 0.89 |
| Ti6–O14 | 1.813 | 1 | 1.042 | 0.92 | 0.89 |
| Ti7–O30 | 1.813 | 1 | 1.042 | 0.92 | 0.89 |
| Ti7–O24 | 1.813 | 1 | 1.042 | 0.92 | 0.89 |
| Ti8–O32 | 1.813 | 1 | 1.043 | 0.92 | 0.89 |
| Ti9–O30 | 1.813 | 1 | 1.043 | 0.92 | 0.89 |
| Ti10–O26 | 1.813 | 1 | 1.041 | 0.92 | 0.89 |
| Ti12–O26 | 1.813 | 1 | 1.042 | 0.92 | 0.89 |
| Ti12–O32 | 1.813 | 1 | 1.043 | 0.92 | 0.89 |
| Ti8–O4 | 1.950 | 1 | 0.720 | 0.97 | 0.97 |
| Ti9–O9 | 1.950 | 1 | 0.720 | 0.97 | 0.97 |
| Ti1–O3 | 1.951 | 1 | 0.719 | 0.98 | 0.98 |
| Ti2–O4 | 1.951 | 1 | 0.718 | 0.98 | 0.98 |
| Ti3–O9 | 1.951 | 1 | 0.718 | 0.98 | 0.98 |
| Ti4–O28 | 1.951 | 1 | 0.718 | 0.98 | 0.98 |
| Ti4–O10 | 1.951 | 1 | 0.719 | 0.98 | 0.98 |
| Ti5–O15 | 1.951 | 1 | 0.718 | 0.98 | 0.98 |
| Ti5–O33 | 1.951 | 1 | 0.719 | 0.98 | 0.98 |
| Ti6–O16 | 1.951 | 1 | 0.718 | 0.98 | 0.98 |
| Ti7–O3 | 1.951 | 1 | 0.719 | 0.98 | 0.98 |
| Ti7–O21 | 1.951 | 1 | 0.718 | 0.98 | 0.98 |
| Ti8–O22 | 1.951 | 1 | 0.719 | 0.98 | 0.98 |
| Ti10–O10 | 1.951 | 1 | 0.718 | 0.98 | 0.98 |
| Ti10–O28 | 1.951 | 1 | 0.718 | 0.98 | 0.98 |
| Ti11–O33 | 1.951 | 1 | 0.719 | 0.98 | 0.98 |
| Ti12–O34 | 1.951 | 1 | 0.718 | 0.98 | 0.98 |
| Ti12–O16 | 1.951 | 1 | 0.719 | 0.98 | 0.98 |
| Ti1–O21 | 1.952 | 1 | 0.718 | 0.98 | 0.98 |
| Ti2–O22 | 1.952 | 1 | 0.717 | 0.98 | 0.98 |
| Ti3–O27 | 1.952 | 1 | 0.716 | 0.98 | 0.98 |
| Ti6–O34 | 1.952 | 1 | 0.717 | 0.98 | 0.98 |
| Ti9–O27 | 1.952 | 1 | 0.718 | 0.98 | 0.98 |
| Ti11–O15 | 1.952 | 1 | 0.717 | 0.98 | 0.98 |
| Ti6–O9 | 2.190 | 1 | 0.398 | 1.07 | 1.12 |
| Ti8–O33 | 2.191 | 1 | 0.397 | 1.07 | 1.12 |
| Ti1–O4 | 2.192 | 1 | 0.395 | 1.07 | 1.12 |
| Ti2–O3 | 2.192 | 1 | 0.396 | 1.07 | 1.12 |
| Ti2–O15 | 2.192 | 1 | 0.396 | 1.07 | 1.12 |
| Ti5–O4 | 2.192 | 1 | 0.396 | 1.07 | 1.12 |
| Ti3–O10 | 2.193 | 1 | 0.395 | 1.07 | 1.12 |
| Ti3–O16 | 2.193 | 1 | 0.395 | 1.07 | 1.12 |
| Ti4–O9 | 2.193 | 1 | 0.395 | 1.07 | 1.12 |
| Ti7–O28 | 2.193 | 1 | 0.395 | 1.07 | 1.12 |
| Ti9–O28 | 2.193 | 1 | 0.395 | 1.07 | 1.12 |
| Ti10–O21 | 2.193 | 1 | 0.395 | 1.07 | 1.12 |
| Ti10–O27 | 2.193 | 1 | 0.395 | 1.07 | 1.12 |
| Ti11–O22 | 2.193 | 1 | 0.395 | 1.07 | 1.12 |
| Ti12–O33 | 2.193 | 1 | 0.395 | 1.07 | 1.12 |
| Ti11–O34 | 2.194 | 1 | 0.394 | 1.08 | 1.12 |
| Ti1–O10 | 2.196 | 1 | 0.391 | 1.08 | 1.12 |
| Ti9–O34 | 2.196 | 1 | 0.391 | 1.08 | 1.12 |
| Ti4–O3 | 2.197 | 1 | 0.390 | 1.08 | 1.12 |
| Ti5–O16 | 2.197 | 1 | 0.391 | 1.08 | 1.12 |
| Ti7–O22 | 2.197 | 1 | 0.391 | 1.08 | 1.12 |
| Ti6–O15 | 2.198 | 1 | 0.390 | 1.08 | 1.12 |
| Ti12–O27 | 2.198 | 1 | 0.390 | 1.08 | 1.12 |
| Ti8–O21 | 2.199 | 1 | 0.389 | 1.08 | 1.12 |
| Xe5–O30 | 3.539 | 1 | 0.042 | 1.98 | 1.56 |
| Xe6–O2 | 3.568 | 1 | 0.040 | 2.00 | 1.57 |
| Xe7–O24 | 3.568 | 1 | 0.040 | 2.00 | 1.57 |
| Xe7–O6 | 3.570 | 1 | 0.039 | 2.00 | 1.57 |
| Xe5–O12 | 3.573 | 1 | 0.039 | 2.00 | 1.57 |
| Xe4–O1 | 3.577 | 1 | 0.036 | 2.04 | 1.54 |
| Xe4–O32 | 3.577 | 1 | 0.039 | 2.00 | 1.57 |
| Xe6–O20 | 3.584 | 1 | 0.039 | 2.01 | 1.58 |
| Xe3–O36 | 3.594 | 1 | 0.038 | 2.01 | 1.58 |
| Xe1–O31 | 3.596 | 1 | 0.035 | 2.05 | 1.55 |
| Xe6–O5 | 3.596 | 1 | 0.033 | 2.05 | 1.55 |
| Xe8–O2 | 3.604 | 1 | 0.038 | 2.02 | 1.59 |
| Xe8–O29 | 3.607 | 1 | 0.033 | 2.06 | 1.55 |
| Xe4–O14 | 3.623 | 1 | 0.035 | 2.03 | 1.59 |
| Xe8–O20 | 3.631 | 1 | 0.036 | 2.03 | 1.60 |
| Xe3–O18 | 3.632 | 1 | 0.035 | 2.03 | 1.60 |
| Xe6–O35 | 3.632 | 1 | 0.032 | 2.07 | 1.56 |
| Xe9–O18 | 3.632 | 1 | 0.036 | 2.03 | 1.60 |
| Xe9–O36 | 3.633 | 1 | 0.036 | 2.03 | 1.60 |
| Xe2–O8 | 3.663 | 1 | 0.033 | 2.05 | 1.61 |
| Xe2–O26 | 3.663 | 1 | 0.033 | 2.05 | 1.61 |
| Xe10–O11 | 3.671 | 1 | 0.030 | 2.09 | 1.58 |
| Xe1–O25 | 3.674 | 1 | 0.028 | 2.09 | 1.58 |
| Xe12–O13 | 3.686 | 1 | 0.028 | 2.10 | 1.58 |
| Xe2–O31 | 3.689 | 1 | 0.029 | 2.10 | 1.59 |
| Xe12–O19 | 3.693 | 1 | 0.028 | 2.11 | 1.59 |
| Xe10–O1 | 3.697 | 1 | 0.029 | 2.11 | 1.59 |
| Xe8–O7 | 3.710 | 1 | 0.028 | 2.11 | 1.60 |
| Xe10–O19 | 3.714 | 1 | 0.025 | 2.12 | 1.60 |
| Xe8–O17 | 3.720 | 1 | 0.025 | 2.12 | 1.60 |
| Xe10–O25 | 3.724 | 1 | 0.024 | 2.12 | 1.60 |
| Xe11–O35 | 3.743 | 1 | 0.026 | 2.13 | 1.61 |
| Xe6–O17 | 3.745 | 1 | 0.023 | 2.13 | 1.61 |
| Xe11–O7 | 3.774 | 1 | 0.025 | 2.15 | 1.62 |
| Xe1–Xe5 | 4.175 | 1 | 0.033 | 2.09 | 2.09 |
| Xe3–Xe5 | 4.225 | 1 | 0.030 | 2.11 | 2.11 |
| Xe10–Xe5 | 4.252 | 1 | 0.029 | 2.13 | 2.13 |
| Xe1–Xe3 | 4.261 | 1 | 0.029 | 2.13 | 2.13 |
| Xe10–Xe7 | 4.264 | 1 | 0.028 | 2.13 | 2.13 |
| Xe5–Xe7 | 4.272 | 1 | 0.028 | 2.14 | 2.14 |
| Xe2–Xe4 | 4.279 | 1 | 0.028 | 2.14 | 2.14 |
| Xe12–Xe7 | 4.293 | 1 | 0.027 | 2.15 | 2.15 |
| Xe1–Xe12 | 4.296 | 1 | 0.027 | 2.15 | 2.15 |
| Xe2–Xe6 | 4.300 | 1 | 0.026 | 2.15 | 2.15 |
| Xe1–Xe9 | 4.302 | 1 | 0.026 | 2.15 | 2.15 |
| Xe4–Xe8 | 4.304 | 1 | 0.026 | 2.15 | 2.15 |
| Xe10–Xe12 | 4.310 | 1 | 0.026 | 2.15 | 2.15 |
| Xe2–Xe6 | 4.319 | 1 | 0.026 | 2.16 | 2.16 |
| Xe10–Xe9 | 4.320 | 1 | 0.026 | 2.16 | 2.16 |
| Xe3–Xe7 | 4.331 | 1 | 0.025 | 2.17 | 2.17 |
| Xe10–Xe11 | 4.334 | 1 | 0.025 | 2.17 | 2.17 |
| Xe4–Xe8 | 4.339 | 1 | 0.025 | 2.17 | 2.17 |
| Xe5–Xe7 | 4.339 | 1 | 0.025 | 2.17 | 2.17 |
| Xe1–Xe11 | 4.344 | 1 | 0.025 | 2.17 | 2.17 |
| Xe1–Xe12 | 4.344 | 1 | 0.025 | 2.17 | 2.17 |
| Xe3–Xe5 | 4.349 | 1 | 0.024 | 2.17 | 2.17 |
| Xe10–Xe12 | 4.352 | 1 | 0.024 | 2.18 | 2.18 |
| Xe12–Xe3 | 4.352 | 1 | 0.024 | 2.18 | 2.18 |
| Xe7–Xe9 | 4.354 | 1 | 0.024 | 2.18 | 2.18 |
| Xe7–Xe9 | 4.359 | 1 | 0.024 | 2.18 | 2.18 |
| Xe2–Xe4 | 4.361 | 1 | 0.024 | 2.18 | 2.18 |
| Xe12–Xe9 | 4.363 | 1 | 0.024 | 2.18 | 2.18 |
| Xe1–Xe11 | 4.365 | 1 | 0.024 | 2.18 | 2.18 |
| Xe3–Xe9 | 4.365 | 1 | 0.024 | 2.18 | 2.18 |
| Xe6–Xe8 | 4.374 | 1 | 0.023 | 2.19 | 2.19 |
| Xe4–Xe6 | 4.387 | 1 | 0.023 | 2.19 | 2.19 |
| Xe10–Xe11 | 4.397 | 1 | 0.022 | 2.20 | 2.20 |
| Xe2–Xe8 | 4.429 | 1 | 0.021 | 2.21 | 2.21 |
| Xe3–Xe9 | 4.431 | 1 | 0.021 | 2.22 | 2.22 |
| Xe6–Xe8 | 4.443 | 1 | 0.021 | 2.22 | 2.22 |
| Xe1–Xe10 | 4.447 | 1 | 0.021 | 2.22 | 2.22 |
| Xe11–Xe5 | 4.458 | 1 | 0.020 | 2.23 | 2.23 |
| Xe11–Xe12 | 4.466 | 1 | 0.020 | 2.23 | 2.23 |
| Xe5–Xe9 | 4.467 | 1 | 0.020 | 2.23 | 2.23 |
| Xe11–Xe7 | 4.471 | 1 | 0.020 | 2.24 | 2.24 |
| Xe5–Xe9 | 4.508 | 1 | 0.018 | 2.25 | 2.25 |
| Xe11–Xe12 | 4.524 | 1 | 0.018 | 2.26 | 2.26 |
| Xe1–Xe10 | 4.525 | 1 | 0.018 | 2.26 | 2.26 |
| Xe11–Xe3 | 4.527 | 1 | 0.018 | 2.26 | 2.26 |
| Xe2–Xe8 | 4.559 | 1 | 0.017 | 2.28 | 2.28 |
| Xe4–Xe6 | 4.595 | 1 | 0.016 | 2.30 | 2.30 |

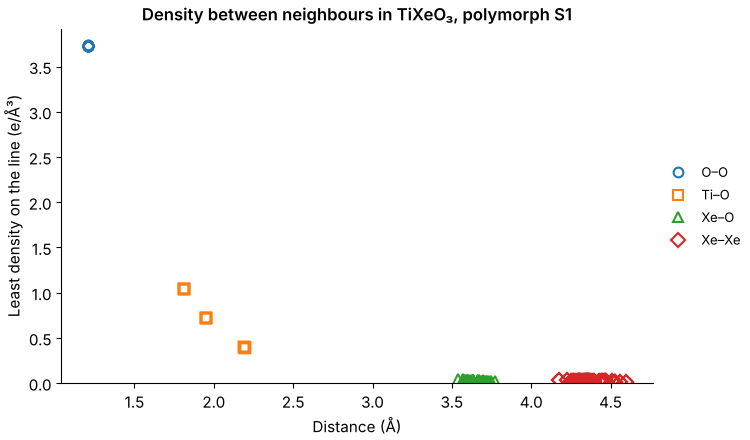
The least electron density on the straight line between each pair of neighbours, against their distance.

This is the density in e/Å³ along the densest contact of each pair of elements, against the share of the way from the first atom to the second.

| Share | O–O, 1.21 Å | Ti–O, 1.81 Å | Xe–O, 3.54 Å | Xe–Xe, 4.17 Å |
| --- | --- | --- | --- | --- |
| 0.15 | 15.2 | 16.8 | 8.74 | 3.92 |
| 0.20 | 7.2 | 9.91 | 2.29 | 1.3 |
| 0.25 | 5.59 | 7.32 | 1.1 | 0.672 |
| 0.30 | 4.92 | 4.72 | 0.634 | 0.34 |
| 0.35 | 4.41 | 2.85 | 0.355 | 0.165 |
| 0.40 | 4.04 | 1.76 | 0.193 | 0.0803 |
| 0.45 | 3.81 | 1.22 | 0.104 | 0.0434 |
| 0.50 | 3.73 | 1.05 | 0.0592 | 0.0332 |
| 0.55 | 3.81 | 1.12 | 0.0424 | 0.0433 |
| 0.60 | 4.04 | 1.41 | 0.0474 | 0.0801 |
| 0.65 | 4.41 | 1.93 | 0.0827 | 0.165 |
| 0.70 | 4.92 | 2.73 | 0.18 | 0.339 |
| 0.75 | 5.6 | 3.88 | 0.422 | 0.671 |
| 0.80 | 7.18 | 5.38 | 1.04 | 1.3 |
| 0.85 | 15.3 | 7.31 | 2.51 | 3.92 |

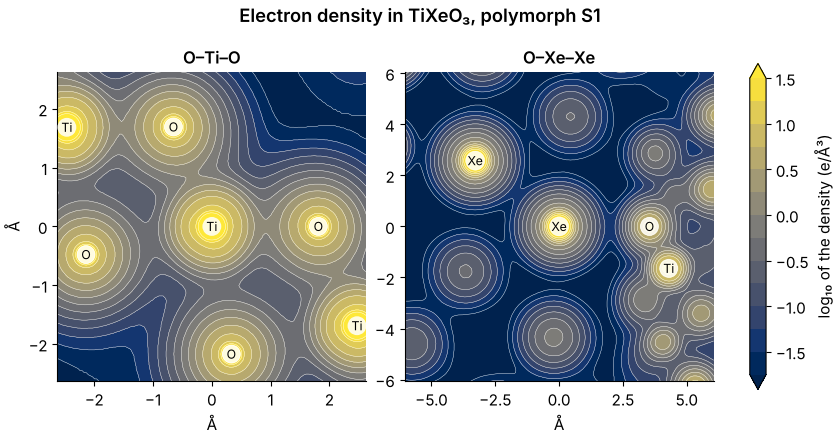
The density of all electrons in planes through O–Ti–O and O–Xe–Xe, with contours a quarter of a decade apart. Atoms within 0.35 Å of a plane are labelled.

The electron localisation function, ELF, is near 1 where electrons pair, 0.5 in a uniform gas, and near 0 between closed shells. It was found from the smooth valence orbitals, as the mean of the two spins', on a grid of 48×54×126 points, so it is only qualitative near a nucleus, and means nothing inside the cores. These are its values along the same lines.

| Share | O–O | Ti–O | Xe–O | Xe–Xe |
| --- | --- | --- | --- | --- |
| 0.25 | 0.47 | 0.80 | 0.90 | 0.90 |
| 0.30 | 0.59 | 0.77 | 0.89 | 0.85 |
| 0.35 | 0.69 | 0.64 | 0.85 | 0.75 |
| 0.40 | 0.76 | 0.43 | 0.77 | 0.41 |
| 0.45 | 0.80 | 0.26 | 0.51 | 0.07 |
| 0.50 | 0.82 | 0.26 | 0.11 | 0.02 |
| 0.55 | 0.80 | 0.42 | 0.02 | 0.07 |
| 0.60 | 0.76 | 0.65 | 0.03 | 0.41 |
| 0.65 | 0.69 | 0.79 | 0.17 | 0.74 |
| 0.70 | 0.59 | 0.83 | 0.53 | 0.85 |
| 0.75 | 0.47 | 0.80 | 0.75 | 0.90 |

| Pair | Mean ELF where the density is least |
| --- | --- |
| O–O | 0.82 |
| Ti–O | 0.21 |
| Xe–O | 0.01 |
| Xe–Xe | 0.02 |

Its maxima above 0.6 that lie over 0.45 Å from every nucleus mark bonding pairs, lone pairs, or the closed outer shell of an anion or a cation. One this close to a heavy atom can lie inside its core. In a void with almost no density the function is unreliable. Those over 0.5 Å beyond the nearest atom's covalent radius aren't listed. This is the highest beside each site.

| Nearest site | ELF | Fractional position | Distance (Å) | Next nearest | Its distance (Å) |
| --- | --- | --- | --- | --- | --- |
| Xe5 | 0.90 | 0.229 0.389 0.254 | 0.95 | Xe7 | 3.63 |
| Xe4 | 0.90 | 0.583 0.833 0.794 | 0.94 | O1 | 3.08 |
| Xe8 | 0.90 | 0.229 0.481 0.762 | 0.94 | O2 | 3.21 |
| Xe6 | 0.90 | 0.812 0.315 0.786 | 0.95 | O35 | 3.10 |
| Xe7 | 0.90 | 0.625 0.704 0.302 | 0.94 | O24 | 3.04 |
| Xe2 | 0.90 | 0.083 0.037 0.802 | 0.95 | O29 | 3.33 |
| Xe9 | 0.90 | 0.229 0.852 0.262 | 0.95 | Xe7 | 3.58 |
| Xe3 | 0.90 | 0.583 0.037 0.278 | 0.94 | O18 | 3.40 |
| Xe10 | 0.90 | 0.208 0.630 0.135 | 0.95 | Xe5 | 3.61 |
| Xe11 | 0.90 | 0.958 0.407 0.079 | 0.95 | O7 | 3.43 |
| Xe1 | 0.90 | 0.375 0.148 0.071 | 0.95 | O31 | 2.84 |
| Xe12 | 0.90 | 0.750 0.889 0.079 | 0.94 | O11 | 2.95 |
| O35 | 0.90 | 0.792 0.500 0.897 | 0.58 | O7 | 1.61 |
| O7 | 0.90 | 0.000 0.389 0.937 | 0.59 | O35 | 1.61 |
| O23 | 0.90 | 0.062 0.111 0.944 | 0.60 | O31 | 1.62 |
| O1 | 0.90 | 0.438 0.796 0.944 | 0.57 | O11 | 1.60 |
| O11 | 0.90 | 0.708 0.741 0.952 | 0.60 | O1 | 1.64 |
| O19 | 0.90 | 0.000 0.667 0.984 | 0.59 | O29 | 1.60 |
| O31 | 0.90 | 0.312 0.037 0.976 | 0.60 | O23 | 1.63 |
| O5 | 0.90 | 0.729 0.037 0.905 | 0.57 | O13 | 1.63 |
| O13 | 0.90 | 0.625 0.093 0.992 | 0.61 | O5 | 1.63 |
| O29 | 0.90 | 0.125 0.759 0.897 | 0.60 | O19 | 1.62 |
| O17 | 0.90 | 0.333 0.426 0.897 | 0.57 | O25 | 1.60 |
| O25 | 0.90 | 0.375 0.463 0.984 | 0.58 | O17 | 1.60 |

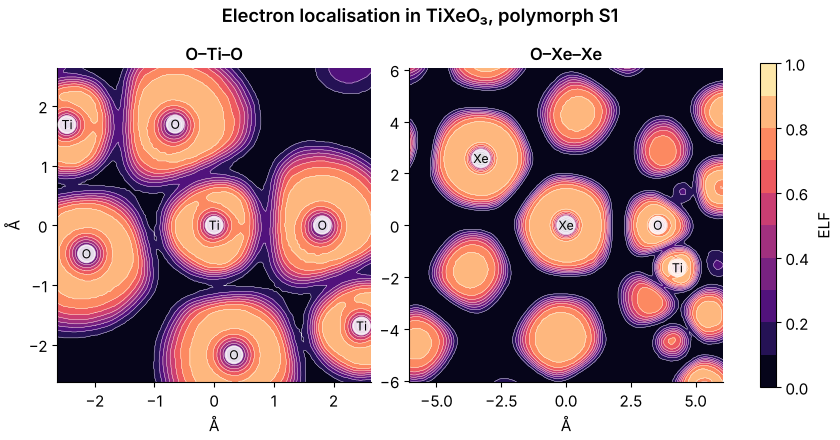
The electron localisation function of the valence electrons in planes through O–Ti–O and O–Xe–Xe. Atoms within 0.35 Å of a plane are labelled, and values inside their cores mean nothing. Any specks or ragged edges where the density is low are numerical noise.

VASP averages an electron's electrostatic energy in the smooth density over a small sphere round each nucleus. Between atoms of one element, a lower energy tends to bind the core electrons more tightly. It isn't a core level, which also feels exchange and correlation, and the true shape of the atom's own shells inside its sphere. So calculated core levels can split by more or less. These are VASP's values in eV, with the atoms in order of atomic number.

```
 average (electrostatic) potential at core
       1-126.5824       2-124.4411       3-124.6649       4-124.6724       5-126.5646
       6-124.4438       7-126.6059       8-124.4433       9-124.6737      10-124.6697
      11-126.5804      12-124.4411      13-126.5635      14-124.4378      15-124.6682
      16-124.6662      17-126.5658      18-124.4412      19-126.5658      20-124.4407
      21-124.6657      22-124.6698      23-126.5913      24-124.4414      25-126.5659
      26-124.4402      27-124.6712      28-124.6721      29-126.5668      30-124.4443
      31-126.5976      32-124.4440      33-124.6739      34-124.6655      35-126.6121
      36-124.4412      37-110.6638      38-110.6622      39-110.6630      40-110.6652
      41-110.6638      42-110.6637      43-110.6633      44-110.6619      45-110.6623
      46-110.6638      47-110.6612      48-110.6632      49 -60.2975      50 -60.3095
      51 -60.3162      52 -60.3045      53 -60.2998      54 -60.3106      55 -60.3049
      56 -60.3136      57 -60.3215      58 -60.2964      59 -60.3196      60 -60.3040
```

| Site | Energy at the core (eV) | Below the element's mean (eV) | Madelung potential of the Bader charges (V) | Of the nominal charges (V) |
| --- | --- | --- | --- | --- |
| Ti1 | -110.664 | 0.00 | -20.79 | -0.75 |
| Ti2 | -110.662 | 0.00 | -20.81 | -16.69 |
| Ti3 | -110.663 | 0.00 | -20.80 | -0.73 |
| Ti4 | -110.665 | 0.00 | -20.79 | -16.69 |
| Ti5 | -110.664 | 0.00 | -20.79 | -0.73 |
| Ti6 | -110.664 | 0.00 | -20.80 | -16.74 |
| Ti7 | -110.663 | 0.00 | -20.79 | -0.72 |
| Ti8 | -110.662 | 0.00 | -20.79 | -16.70 |
| Ti9 | -110.662 | 0.00 | -20.79 | -0.68 |
| Ti10 | -110.664 | 0.00 | -20.80 | -16.70 |
| Ti11 | -110.661 | 0.00 | -20.80 | -0.73 |
| Ti12 | -110.663 | 0.00 | -20.79 | -16.72 |
| Xe1 | -60.297 | -0.01 | -1.71 | -17.48 |
| Xe2 | -60.309 | 0.00 | -1.84 | -44.99 |
| Xe3 | -60.316 | +0.01 | -1.65 | +30.66 |
| Xe4 | -60.304 | 0.00 | -1.84 | -43.69 |
| Xe5 | -60.300 | -0.01 | -1.65 | +30.30 |
| Xe6 | -60.311 | 0.00 | -1.84 | -41.18 |
| Xe7 | -60.305 | 0.00 | -1.66 | +30.21 |
| Xe8 | -60.314 | +0.01 | -1.84 | -41.53 |
| Xe9 | -60.322 | +0.01 | -1.65 | +30.79 |
| Xe10 | -60.296 | -0.01 | -1.71 | -19.27 |
| Xe11 | -60.320 | +0.01 | -1.72 | -25.82 |
| Xe12 | -60.304 | 0.00 | -1.72 | -19.62 |
| O1 | -126.582 | +1.35 | -1.85 | -71.67 |
| O2 | -124.441 | -0.79 | +16.56 | +41.28 |
| O3 | -124.665 | -0.57 | +21.57 | +67.79 |
| O4 | -124.672 | -0.56 | +21.59 | +60.65 |
| O5 | -126.565 | +1.33 | -1.82 | -71.48 |
| O6 | -124.444 | -0.79 | +16.56 | +71.95 |
| O7 | -126.606 | +1.38 | -1.85 | -72.57 |
| O8 | -124.443 | -0.79 | +16.54 | +41.14 |
| O9 | -124.674 | -0.56 | +21.59 | +67.84 |
| O10 | -124.670 | -0.56 | +21.58 | +60.53 |
| O11 | -126.580 | +1.35 | -1.80 | -68.73 |
| O12 | -124.441 | -0.79 | +16.56 | +71.96 |
| O13 | -126.564 | +1.33 | -1.82 | -67.63 |
| O14 | -124.438 | -0.79 | +16.55 | +41.19 |
| O15 | -124.668 | -0.56 | +21.58 | +67.78 |
| O16 | -124.666 | -0.56 | +21.58 | +60.55 |
| O17 | -126.566 | +1.34 | -1.83 | -71.93 |
| O18 | -124.441 | -0.79 | +16.56 | +72.00 |
| O19 | -126.566 | +1.34 | -1.82 | -67.32 |
| O20 | -124.441 | -0.79 | +16.56 | +41.19 |
| O21 | -124.666 | -0.56 | +21.58 | +67.82 |
| O22 | -124.670 | -0.56 | +21.59 | +60.55 |
| O23 | -126.591 | +1.36 | -1.83 | -68.73 |
| O24 | -124.441 | -0.79 | +16.56 | +71.97 |
| O25 | -126.566 | +1.34 | -1.81 | -67.45 |
| O26 | -124.440 | -0.79 | +16.54 | +41.14 |
| O27 | -124.671 | -0.56 | +21.59 | +67.84 |
| O28 | -124.672 | -0.56 | +21.60 | +60.67 |
| O29 | -126.567 | +1.34 | -1.83 | -71.61 |
| O30 | -124.444 | -0.79 | +16.56 | +72.05 |
| O31 | -126.598 | +1.37 | -1.83 | -70.51 |
| O32 | -124.444 | -0.79 | +16.54 | +41.18 |
| O33 | -124.674 | -0.56 | +21.60 | +67.87 |
| O34 | -124.665 | -0.56 | +21.58 | +60.57 |
| O35 | -126.612 | +1.38 | -1.81 | -72.91 |
| O36 | -124.441 | -0.79 | +16.57 | +72.06 |

The Madelung potentials are Ewald sums over point charges at the other nuclei. A higher one binds electrons more tightly, but it leaves out the atom's own charge and the shapes of its neighbours, so it need not follow small shifts. Their energy, E = ½ Σ qV, is -9.20 eV per atom with the Bader charges and -15.80 with the nominal ones.

## Thermal expansion and heat capacity of polymorph S1

The phonons here are calculated in the learned interatomic potential that was used for the structure search.

### Polymorph S1

The structure (P1, 60 atoms) was taken from DFT and relaxed again in the learned potential, since phonons need a structure at rest in the forces that are used. Its volume went from 22.835 to 23.194 Å³ per atom, a change of 1.6%, and the furthest that an atom moved within the cell was 0.336 Å. The conventional cell is then a = 7.456, b = 8.931 and c = 21.012 Å, with α = 87.7°, β = 84.4° and γ = 90.0°.

The force constants come from moving each of the 60 atoms of the primitive cell by ±0.02 Å along three axes, in a supercell of 1920 atoms whose shortest repeat is 36.1 Å. On a mesh of 10×8×4 wave vectors, which avoids Γ, the frequencies reach 47.76 THz and average 9.56 THz. As interpolated, the lowest is imaginary, at 0.38i THz, and the 0.37% of the modes that are imaginary or under 0.1 THz are left out of every sum.

The softest interpolated modes were calculated again in supercells that hold their wave vectors, which are given in the conventional cell's reciprocal axes.

| q | Atoms in the supercell | Lowest mode as interpolated (THz) | Calculated directly (THz) |
| --- | --- | --- | --- |
| (0, 1/2, 0) | 120 | 0.38i | 0.38i |

The harmonic modes give the following.

| T (K) | Heat capacity at a fixed cell (J/(K mol of atoms)) | Vibrational entropy (J/(K mol of atoms)) |
| --- | --- | --- |
| 50 | 8.94 | 10.15 |
| 100 | 12.24 | 17.41 |
| 150 | 14.87 | 22.89 |
| 200 | 16.92 | 27.46 |
| 250 | 18.49 | 31.41 |
| 300 | 19.67 | 34.89 |
| 350 | 20.57 | 37.99 |
| 400 | 21.26 | 40.79 |
| 450 | 21.80 | 43.32 |
| 500 | 22.23 | 45.64 |
| 600 | 22.87 | 49.76 |
| 700 | 23.30 | 53.32 |
| 800 | 23.61 | 56.45 |
| 900 | 23.84 | 59.24 |
| 1000 | 24.02 | 61.77 |

As a test, six supercells were drawn from the harmonic phonons' own distribution of displacements, with zero-point motion. This is the rms force that the harmonic constants miss in them, as a share of the whole, at the first of 100, 300 and 600 K where it passes 40%. The test's supercell is smaller than the phonons', and has harmonic constants of its own. A large share need not shift an element's mean frequency much.

| T (K) | All atoms of S1 | O | Ti | Xe |
| --- | --- | --- | --- | --- |
| 100 | 87% | 91% | 18% | 48% |

Polymorph S1's thermal expansion couldn't be calculated. In the learned potential its stiffness matrix has an eigenvalue of 0.2 GPa, so it doesn't resist every strain and has no expansion to first order. For these phonons DFT's structure of S1 was relaxed afresh in the learned potential, which changed it by 1.6% in volume and up to 0.34 Å in an atom's place. The phonons are those of the result, which can differ from the search's structure too. With the force constants interpolated between the supercell's own wave vectors, S1 has imaginary modes down to 0.38i THz, which are left out of any sum that meets them. At q = (0, 1/2, 0) in the conventional cell's reciprocal axes, interpolation gives 0.38i THz, and a supercell that holds that wave vector gives 0.38i THz. So the structure may distort when cold, and values that hang on the lowest modes are unsure. The potential has no spins, so magnetic order, its heat capacity and its coupling to the lattice are left out. In S1 87% of the rms force at 100 K isn't harmonic, so its values at that temperature and above are rough. No separate long-range electric term is added to the phonons, so the splitting of longitudinal from transverse optical modes is missing at Γ and rough near it. Values above room temperature assume that the phase survives.

## Inelastic neutron scattering of polymorph S1

The phonons here are calculated in the learned interatomic potential that was used for the structure search.

A neutron that creates a phonon loses that phonon's energy, so the scattering at each momentum transfer Q maps the spectrum. For one mode of angular frequency ω and eigenvector e, the strength is |Σ b·exp(−Q·U·Q/2)·(Q·e)/√m|²·(n + 1)·ħ/(2ω). Σ runs over the primitive cell's N atoms, b is the natural element's coherent scattering length in pymatgen's table, U the atom's mean square displacement, m its mass and n the mode's occupation. The dynamical matrix is taken at Q with the atoms' positions in its phases, so e already holds the phase factor through which the atoms interfere. S(Q, E) is the sum of the strengths in an energy bin, averaged over the directions of Q, and divided by N and by the bin's width. Modes under 0.1 THz are left out.

### Polymorph S1

The phonons are the learned potential's, from a supercell of 1920 atoms. In each of 40 shells of Q, 0.25 1/Å thick, 100 vectors were drawn at random. The table gives S(Q, E) in thousandths of fm² per meV and atom, averaged over ranges of Q in 1/Å. Empty rows are skipped. Below the optical modes the scattering comes from few of the vectors, and is the least sure. Warming fills the low modes, but its thermal factor also weakens every one-phonon line, so the warm spectrum can lie under the cold one at high energies.

| Energy (meV) | 20 K, Q 0 to 2 | 20 K, Q 2 to 4 | 20 K, Q 4 to 6 | 20 K, Q 6 to 8 | 20 K, Q 8 to 10 | 300 K, Q 2 to 10 |
| --- | --- | --- | --- | --- | --- | --- |
| 0.0 to 2.6 | 33.5 | 184.7 | 378.0 | 468.2 | 396.1 | 321.7 |
| 2.6 to 5.2 | 30.3 | 166.4 | 354.0 | 448.5 | 408.8 | 140.7 |
| 5.2 to 7.8 | 18.1 | 92.2 | 198.2 | 216.8 | 162.1 | 61.7 |
| 7.8 to 10.4 | 12.2 | 59.1 | 114.9 | 133.0 | 102.0 | 35.9 |
| 10.4 to 13.0 | 3.7 | 15.9 | 31.8 | 43.1 | 46.3 | 29.1 |
| 13.0 to 15.6 | 0.1 | 4.8 | 12.0 | 19.5 | 33.9 | 26.1 |
| 15.6 to 18.2 | 0.1 | 5.1 | 13.5 | 19.5 | 35.0 | 24.3 |
| 18.2 to 20.8 | 0.4 | 7.1 | 18.0 | 26.0 | 45.0 | 28.8 |
| 20.8 to 23.4 | 0.6 | 6.5 | 18.4 | 25.9 | 39.6 | 25.5 |
| 23.4 to 26.0 | 1.0 | 12.6 | 32.0 | 52.1 | 85.8 | 45.4 |
| 26.0 to 28.6 | 1.6 | 13.1 | 32.1 | 55.1 | 84.4 | 43.4 |
| 28.6 to 31.2 | 1.4 | 10.7 | 23.4 | 44.1 | 63.9 | 32.6 |
| 31.2 to 33.8 | 0.6 | 5.6 | 15.0 | 26.1 | 37.5 | 17.9 |
| 33.8 to 36.4 | 0.2 | 2.2 | 4.7 | 10.5 | 14.5 | 6.9 |
| 36.4 to 39.0 | 0.2 | 3.4 | 9.5 | 12.5 | 21.4 | 9.9 |
| 39.0 to 41.6 | 0.2 | 3.3 | 10.4 | 16.0 | 25.8 | 11.6 |
| 41.6 to 44.2 | 0.6 | 6.1 | 15.9 | 30.8 | 43.3 | 20.6 |
| 44.2 to 46.8 | 1.4 | 10.3 | 25.6 | 39.2 | 72.8 | 30.1 |
| 46.8 to 49.4 | 0.5 | 5.4 | 12.5 | 23.2 | 35.4 | 15.4 |
| 49.4 to 52.0 | 0.2 | 1.3 | 3.8 | 6.9 | 10.7 | 4.5 |
| 52.0 to 54.6 | 0.3 | 1.5 | 5.0 | 10.6 | 13.2 | 5.7 |
| 54.6 to 57.2 | 1.1 | 6.9 | 18.3 | 36.1 | 49.9 | 19.6 |
| 57.2 to 59.8 | 0.8 | 4.3 | 11.4 | 20.0 | 28.5 | 11.4 |
| 59.8 to 62.4 | 0.8 | 3.6 | 9.0 | 16.1 | 24.1 | 9.4 |
| 62.4 to 65.0 | 0.6 | 2.6 | 5.3 | 12.2 | 18.8 | 7.1 |
| 65.0 to 67.6 | 0.1 | 1.1 | 2.7 | 6.1 | 7.4 | 3.3 |
| 67.6 to 70.2 | 0.1 | 1.6 | 4.1 | 6.9 | 12.1 | 4.7 |
| 70.2 to 72.8 | 0.3 | 2.2 | 6.9 | 10.5 | 14.1 | 6.4 |
| 72.8 to 75.4 | 0.4 | 2.3 | 6.9 | 13.1 | 20.1 | 7.8 |
| 75.4 to 78.0 | 0.2 | 0.8 | 2.2 | 4.6 | 6.4 | 2.6 |
| 78.0 to 80.6 | 0.1 | 0.6 | 1.2 | 2.7 | 4.5 | 1.6 |
| 80.6 to 83.2 | 0.1 | 0.5 | 1.5 | 2.5 | 3.6 | 1.3 |
| 83.2 to 85.8 | 1.1 | 6.6 | 17.8 | 33.3 | 47.9 | 15.8 |
| 85.8 to 88.4 | 0.2 | 1.4 | 2.9 | 7.8 | 9.1 | 3.2 |
| 88.4 to 91.0 | 0.1 | 0.4 | 0.6 | 1.5 | 2.1 | 0.7 |
| 91.0 to 93.6 | 0.2 | 0.9 | 2.4 | 4.1 | 5.4 | 2.2 |
| 93.6 to 96.2 | 0.5 | 1.6 | 4.0 | 9.4 | 11.5 | 4.9 |
| 96.2 to 98.8 | 0.6 | 2.3 | 6.4 | 10.7 | 18.9 | 6.9 |
| 98.8 to 101.4 | 0.5 | 1.5 | 4.6 | 8.2 | 9.9 | 4.4 |
| 101.4 to 104.0 | 0.2 | 1.1 | 2.5 | 4.2 | 4.9 | 2.3 |
| 104.0 to 106.6 | 0.2 | 0.6 | 1.9 | 3.0 | 3.8 | 1.7 |
| 106.6 to 109.2 | 0.1 | 0.2 | 0.8 | 1.3 | 1.9 | 0.8 |
| 109.2 to 111.8 | 0.0 | 0.0 | 0.1 | 0.0 | 0.4 | 0.1 |
| 195.0 to 197.6 | 0.3 | 3.3 | 3.3 | 2.9 | 3.4 | 0.1 |

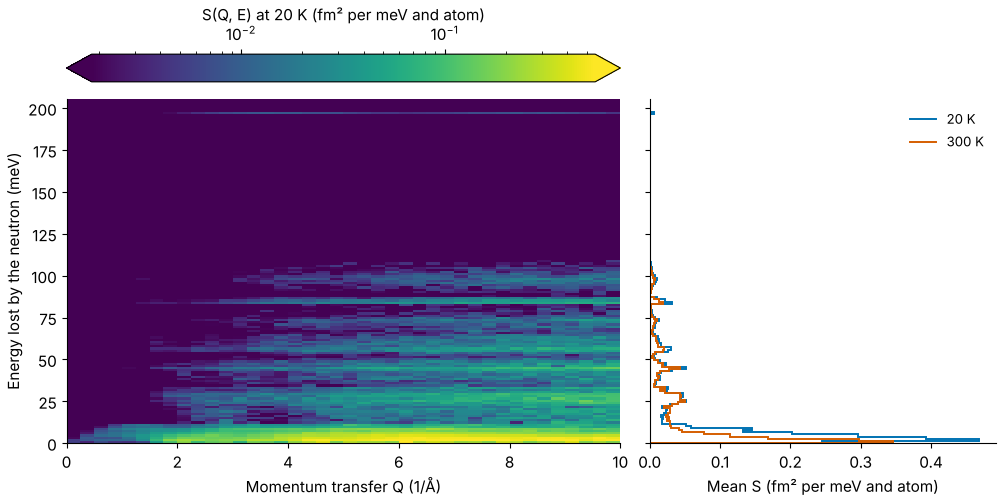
The coherent one-phonon scattering by a powder of S1 at 20 K (left, on a logarithmic scale), and its mean over Q from 2 to 10 1/Å at two temperatures (right). The speckle comes from sampling 100 vectors in each shell of Q.

These are the peaks of the mean spectrum at 20 K. A peak is a bin, 1.30 meV wide, that stands over three combined standard errors above the dip between it and any higher one. The search starts after the first bin that lies wholly above 0.1 THz, and at most the ten highest are listed. The spectrum is highest at 2.0 meV, with S = 0.4686 ±0.0064, but that bin doesn't pass this test, so the table omits it.

| Energy (meV) | THz | S (fm² per meV and atom) | Standard error of S over ten batches of directions |
| --- | --- | --- | --- |
| 8.5 | 2.04 | 0.1459 | ±0.0019 |
| 20.2 | 4.87 | 0.0246 | ±0.0013 |
| 25.4 | 6.13 | 0.0513 | ±0.0031 |
| 33.2 | 8.02 | 0.0258 | ±0.0019 |
| 44.9 | 10.85 | 0.0520 | ±0.0032 |
| 56.6 | 13.67 | 0.0299 | ±0.0010 |
| 73.5 | 17.76 | 0.0137 | ±0.0008 |
| 83.9 | 20.28 | 0.0317 | ±0.0011 |
| 98.2 | 23.73 | 0.0104 | ±0.0006 |
| 197.0 | 47.63 | 0.0065 | ±0.0001 |

### Limits

As a test, six supercells were drawn from the harmonic phonons' own distribution of displacements, with zero-point motion. This is the rms force that the harmonic constants miss in them, as a share of the whole, at the first of 100, 300 and 600 K where it passes 40%. The test's supercell is smaller than the phonons', and has harmonic constants of its own. A large share need not shift an element's mean frequency much.

| T (K) | All atoms of S1 | O | Ti | Xe |
| --- | --- | --- | --- | --- |
| 100 | 87% | 91% | 18% | 48% |

The bars cover the sampling alone. Incoherent scattering, absorption, scattering by several phonons and the modes' widths are left out, as is which Q and E an instrument can reach. For these phonons DFT's structure of S1 was relaxed afresh in the learned potential, which changed it by 1.6% in volume and up to 0.34 Å in an atom's place. The phonons are those of the result, which can differ from the search's structure too. With the force constants interpolated between the supercell's own wave vectors, S1 has imaginary modes down to 0.38i THz, which are left out of any sum that meets them. At q = (0, 1/2, 0) in the conventional cell's reciprocal axes, interpolation gives 0.38i THz, and a supercell that holds that wave vector gives 0.38i THz. So the structure may distort when cold, and values that hang on the lowest modes are unsure. In S1 87% of the rms force at 100 K isn't harmonic, so its values at that temperature and above are rough. No separate long-range electric term is added to the phonons, so the splitting of longitudinal from transverse optical modes is missing at Γ and rough near it. The potential has no spins, and magnetic scattering is left out.

## Powder patterns and thermal motion of polymorph S1

DFT here is VASP in r²SCAN+rVV10.

The phonons here are calculated in the learned interatomic potential that was used for the structure search.

A powder pattern is how a laboratory would recognise the phase. The lines' places follow from the cell by Bragg's law, λ = 2d sin θ, and their strengths from the structure factor F = Σ f·exp(−2π² g·U·g)·exp(2πi g·r), summed over the atoms. Here g is the reciprocal vector of length 1/d, r an atom's place, U its tensor of mean square displacements, and f its scattering strength. For X-rays f starts at the atomic number and falls with sin θ/λ, and for neutrons it's a fixed length, which doesn't grow with the atomic number. Both come from standard tables for neutral, natural atoms. The wavelength is set to λ = 1.5406 Å (copper Kα₁) throughout.

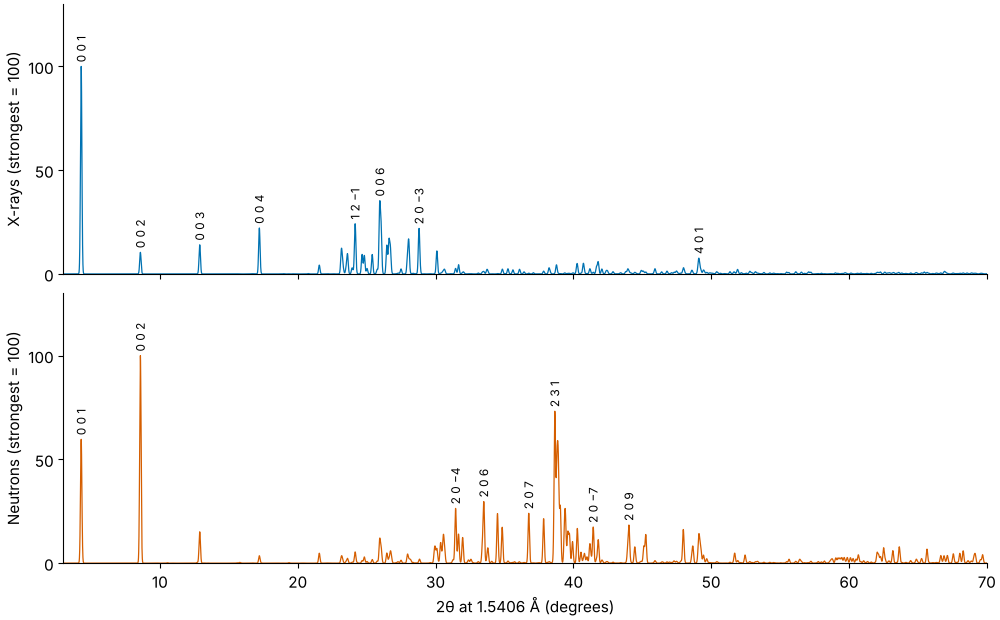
The calculated powder pattern of S1, for X-rays (top) and neutrons (bottom). Lines are given a full width of 0.12°, and some strong peaks are labelled, in the conventional cell of S1, by the reflection that adds the most at their top.

### Polymorph S1

DFT's static cell, in P1, has a = 7.420, b = 8.969 and c = 20.766 Å, with α = 86.7°, β = 83.3° and γ = 90.0°. No thermal expansion could be calculated for it, so that cell is used, and a warm sample's lines would shift.

#### Thermal motion

An atom of mass m has U = Σ E·e·e*/(m·ω²), averaged over the mesh's wave vectors and summed over the branches, where E is a mode's energy with its zero-point part and e the atom's part of its eigenvector. These come from the learned potential's harmonic phonons, on a mesh of 10×8×4. A finite mesh misses a little of the longest waves' motion. At 300 K the distinct sites have the following, in Å², with B = 8π²U for the mean.

| Element and Wyckoff letter | x | y | z | Least U | Middle | Greatest | Mean U | B |
| --- | --- | --- | --- | --- | --- | --- | --- | --- |
| O a | 0.4940 | 0.7531 | 0.9402 | 0.2314 | 0.5767 | 0.8763 | 0.5615 | 44.33 |
| O a | 0.4987 | 0.4665 | 0.6295 | 0.0061 | 0.0149 | 0.0185 | 0.0132 | 1.04 |
| O a | 0.5410 | 0.4839 | 0.5018 | 0.0046 | 0.0069 | 0.0204 | 0.0106 | 0.84 |
| O a | 0.2750 | 0.6436 | 0.5503 | 0.0046 | 0.0068 | 0.0203 | 0.0106 | 0.84 |
| O a | 0.7022 | 0.0915 | 0.9153 | 0.1416 | 0.2733 | 0.4750 | 0.2966 | 23.42 |
| O a | 0.3163 | 0.6609 | 0.4226 | 0.0061 | 0.0149 | 0.0185 | 0.0132 | 1.04 |
| O a | 0.9544 | 0.3932 | 0.9151 | 0.2205 | 0.2821 | 0.3509 | 0.2845 | 22.46 |
| O a | 0.4994 | 0.1331 | 0.6299 | 0.0061 | 0.0149 | 0.0185 | 0.0132 | 1.04 |
| O a | 0.5410 | 0.1499 | 0.5021 | 0.0046 | 0.0068 | 0.0204 | 0.0106 | 0.84 |
| O a | 0.2751 | 0.3102 | 0.5505 | 0.0046 | 0.0069 | 0.0205 | 0.0106 | 0.84 |
| O a | 0.6339 | 0.7542 | 0.9647 | 0.2674 | 0.5731 | 0.7486 | 0.5297 | 41.83 |
| O a | 0.3191 | 0.3274 | 0.4226 | 0.0061 | 0.0149 | 0.0185 | 0.0132 | 1.04 |
| O a | 0.6812 | 0.1216 | 0.9717 | 0.1500 | 0.2425 | 0.2958 | 0.2294 | 18.12 |
| O a | 0.4981 | 0.7997 | 0.6297 | 0.0061 | 0.0149 | 0.0185 | 0.0132 | 1.04 |
| O a | 0.5410 | 0.8168 | 0.5018 | 0.0046 | 0.0069 | 0.0204 | 0.0106 | 0.84 |
| O a | 0.2750 | 0.9773 | 0.5505 | 0.0046 | 0.0069 | 0.0204 | 0.0106 | 0.84 |
| O a | 0.3819 | 0.3996 | 0.9136 | 0.1590 | 0.2606 | 0.3599 | 0.2598 | 20.52 |
| O a | 0.3172 | 0.9942 | 0.4227 | 0.0061 | 0.0149 | 0.0185 | 0.0132 | 1.04 |
| O a | 0.0565 | 0.7095 | 0.9721 | 0.1776 | 0.2420 | 0.6398 | 0.3531 | 27.88 |
| O a | 0.9995 | 0.4665 | 0.6295 | 0.0061 | 0.0149 | 0.0185 | 0.0132 | 1.04 |
| O a | 0.0411 | 0.4832 | 0.5017 | 0.0046 | 0.0069 | 0.0205 | 0.0106 | 0.84 |
| O a | 0.7751 | 0.6437 | 0.5505 | 0.0046 | 0.0069 | 0.0205 | 0.0107 | 0.84 |
| O a | 0.1086 | 0.0941 | 0.9654 | 0.2294 | 0.3048 | 0.3629 | 0.2990 | 23.61 |
| O a | 0.8179 | 0.6609 | 0.4227 | 0.0061 | 0.0148 | 0.0186 | 0.0132 | 1.04 |
| O a | 0.3665 | 0.4075 | 0.9719 | 0.1720 | 0.2877 | 0.4840 | 0.3145 | 24.84 |
| O a | 0.9986 | 0.1331 | 0.6297 | 0.0061 | 0.0148 | 0.0186 | 0.0132 | 1.04 |
| O a | 0.0410 | 0.1504 | 0.5018 | 0.0046 | 0.0069 | 0.0205 | 0.0107 | 0.84 |
| O a | 0.7750 | 0.3104 | 0.5504 | 0.0046 | 0.0068 | 0.0205 | 0.0106 | 0.84 |
| O a | 0.0590 | 0.7607 | 0.9169 | 0.1530 | 0.2221 | 0.7582 | 0.3777 | 29.83 |
| O a | 0.8148 | 0.3274 | 0.4226 | 0.0061 | 0.0148 | 0.0185 | 0.0132 | 1.04 |
| O a | 0.2596 | 0.0429 | 0.9563 | 0.1481 | 0.2878 | 0.3297 | 0.2552 | 20.15 |
| O a | 0.0001 | 0.7997 | 0.6297 | 0.0061 | 0.0148 | 0.0185 | 0.0132 | 1.04 |
| O a | 0.0411 | 0.8170 | 0.5019 | 0.0046 | 0.0068 | 0.0204 | 0.0106 | 0.84 |
| O a | 0.7750 | 0.9768 | 0.5506 | 0.0046 | 0.0069 | 0.0204 | 0.0106 | 0.84 |
| O a | 0.8126 | 0.4601 | 0.9178 | 0.1556 | 0.2971 | 0.3208 | 0.2579 | 20.36 |
| O a | 0.8170 | 0.9941 | 0.4228 | 0.0061 | 0.0148 | 0.0185 | 0.0131 | 1.04 |
| Ti a | 0.3008 | 0.4875 | 0.4724 | 0.0047 | 0.0058 | 0.0182 | 0.0096 | 0.76 |
| Ti a | 0.5153 | 0.6399 | 0.5798 | 0.0047 | 0.0058 | 0.0182 | 0.0096 | 0.76 |
| Ti a | 0.3008 | 0.1541 | 0.4725 | 0.0047 | 0.0058 | 0.0182 | 0.0096 | 0.76 |
| Ti a | 0.5154 | 0.3063 | 0.5799 | 0.0047 | 0.0058 | 0.0182 | 0.0096 | 0.76 |
| Ti a | 0.3006 | 0.8207 | 0.4725 | 0.0047 | 0.0058 | 0.0182 | 0.0096 | 0.75 |
| Ti a | 0.5153 | 0.9732 | 0.5800 | 0.0047 | 0.0058 | 0.0182 | 0.0096 | 0.75 |
| Ti a | 0.8006 | 0.4874 | 0.4724 | 0.0047 | 0.0058 | 0.0182 | 0.0096 | 0.76 |
| Ti a | 0.0156 | 0.6399 | 0.5798 | 0.0047 | 0.0058 | 0.0182 | 0.0096 | 0.76 |
| Ti a | 0.8004 | 0.1542 | 0.4725 | 0.0047 | 0.0058 | 0.0182 | 0.0096 | 0.76 |
| Ti a | 0.0154 | 0.3064 | 0.5798 | 0.0047 | 0.0058 | 0.0183 | 0.0096 | 0.76 |
| Ti a | 0.8008 | 0.8207 | 0.4726 | 0.0047 | 0.0058 | 0.0182 | 0.0096 | 0.76 |
| Ti a | 0.0154 | 0.9731 | 0.5799 | 0.0047 | 0.0058 | 0.0182 | 0.0096 | 0.76 |
| Xe a | 0.3297 | 0.1472 | 0.1161 | 0.0922 | 0.1084 | 0.1378 | 0.1128 | 8.91 |
| Xe a | 0.1985 | 0.0745 | 0.7822 | 0.0907 | 0.1039 | 0.2093 | 0.1346 | 10.63 |
| Xe a | 0.6185 | 0.1359 | 0.2820 | 0.0683 | 0.0840 | 0.1318 | 0.0947 | 7.48 |
| Xe a | 0.7065 | 0.8285 | 0.7778 | 0.0824 | 0.0863 | 0.2210 | 0.1299 | 10.26 |
| Xe a | 0.1106 | 0.3757 | 0.2763 | 0.0632 | 0.0749 | 0.1592 | 0.0991 | 7.82 |
| Xe a | 0.7020 | 0.3184 | 0.7667 | 0.0616 | 0.0802 | 0.1454 | 0.0957 | 7.56 |
| Xe a | 0.6154 | 0.6192 | 0.2772 | 0.0698 | 0.0723 | 0.1719 | 0.1047 | 8.26 |
| Xe a | 0.2069 | 0.5836 | 0.7684 | 0.0880 | 0.0898 | 0.1485 | 0.1088 | 8.59 |
| Xe a | 0.1127 | 0.8724 | 0.2840 | 0.0654 | 0.0797 | 0.1353 | 0.0934 | 7.38 |
| Xe a | 0.3243 | 0.6521 | 0.1117 | 0.1102 | 0.1121 | 0.1389 | 0.1204 | 9.51 |
| Xe a | 0.8344 | 0.4000 | 0.0966 | 0.1201 | 0.1474 | 0.1576 | 0.1417 | 11.19 |
| Xe a | 0.8276 | 0.9012 | 0.1115 | 0.1046 | 0.1255 | 0.1522 | 0.1274 | 10.06 |

| T (K) | Mean U of O | Mean U of Ti | Mean U of Xe |
| --- | --- | --- | --- |
| 0 | 0.0092 | 0.0016 | 0.0053 |
| 100 | 0.0414 | 0.0037 | 0.0381 |
| 200 | 0.0803 | 0.0066 | 0.0758 |
| 300 | 0.1196 | 0.0096 | 0.1136 |
| 400 | 0.1590 | 0.0126 | 0.1514 |
| 600 | 0.2380 | 0.0187 | 0.2271 |
| 900 | 0.3567 | 0.0280 | 0.3406 |

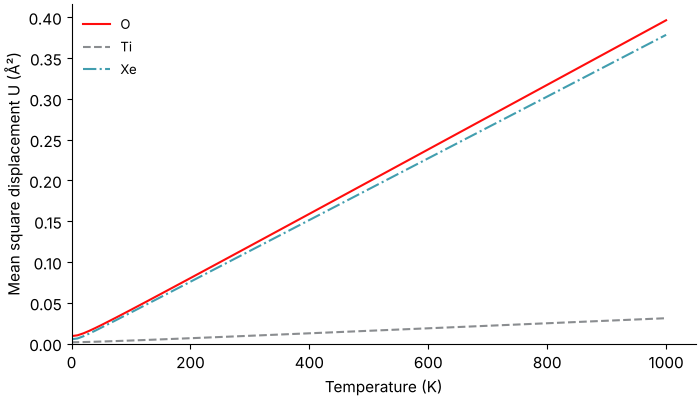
The harmonic mean square displacement along one direction in S1, averaged over directions and over each element's atoms. What remains at 0 K is zero-point motion.

#### The strongest X-ray line, worked through

For 0 0 1, d = 20.5868 Å, so 2θ = 4.29° and sin θ/λ = 0.0243 per Å. Each element's sum is over its atoms in the calculated cell of 60, and holds their phases and thermal factors.

| Element | f (electrons) | Sum, real part | Imaginary part |
| --- | --- | --- | --- |
| O | 7.95 | −10.127 | −7.580 |
| Ti | 21.79 | −11.161 | −1.852 |
| Xe | 53.74 | 2.926 | 2.494 |

Adding f times each sum gives |F| = 169.8 electrons. The line's strength is |F|² times the number of equivalent reflections, 2, times the Lorentz and polarisation factor (1 + cos²2θ)/(sin²θ·cos θ) = 1425.5. Neutrons have the same form without the factor 1 + cos²2θ.

#### Lines

From 2θ = 3.1° to 70°, 158 distinct reflections reach 1% of the strongest for X-rays or for neutrons. These are the 150 strongest. Reflections that overlap are listed apart.

| h k l | d (Å) | 2θ (°) | Equivalents | X-ray F (electrons) | X-ray strength (strongest = 100) | Neutron F (fm) | Neutron strength (strongest = 100) |
| --- | --- | --- | --- | --- | --- | --- | --- |
| 0 0 1 | 20.5868 | 4.29 | 2 | 169.8 | 100.0 | 26.0 | 59.7 |
| 0 0 2 | 10.2934 | 8.58 | 2 | 109.9 | 10.4 | 67.4 | 100.0 |
| 0 0 3 | 6.8623 | 12.89 | 2 | 192.6 | 14.1 | 39.2 | 15.1 |
| 0 0 4 | 5.1467 | 17.22 | 2 | 324.6 | 22.1 | 25.3 | 3.6 |
| 0 0 5 | 4.1174 | 21.57 | 2 | 178.3 | 4.2 | 36.4 | 4.7 |
| 1 −2 0 | 3.8373 | 23.16 | 2 | 282.2 | 9.1 | 26.9 | 2.2 |
| 1 2 1 | 3.8279 | 23.22 | 2 | 210.1 | 5.0 | 22.2 | 1.5 |
| 1 2 0 | 3.8151 | 23.30 | 2 | 146.5 | 2.4 | 11.4 | 0.4 |
| 1 −2 1 | 3.7799 | 23.52 | 2 | 157.4 | 2.7 | 14.0 | 0.6 |
| −1 2 1 | 3.7648 | 23.61 | 2 | 291.7 | 9.3 | 27.2 | 2.2 |
| 1 2 2 | 3.7137 | 23.94 | 2 | 158.1 | 2.7 | 11.7 | 0.4 |
| 2 0 0 | 3.6843 | 24.14 | 2 | 188.4 | 3.7 | 17.8 | 0.9 |
| 1 2 −1 | 3.6790 | 24.17 | 2 | 451.5 | 21.2 | 40.3 | 4.7 |
| 2 0 2 | 3.6059 | 24.67 | 2 | 306.0 | 9.3 | 21.0 | 1.2 |
| −1 2 2 | 3.5826 | 24.83 | 2 | 299.5 | 8.8 | 33.0 | 3.0 |
| 2 0 −1 | 3.5549 | 25.03 | 2 | 154.3 | 2.3 | 15.8 | 0.7 |
| 1 2 3 | 3.5031 | 25.41 | 2 | 316.3 | 9.4 | 25.9 | 1.7 |
| 1 2 −2 | 3.4549 | 25.77 | 2 | 155.2 | 2.2 | 19.6 | 1.0 |
| 0 0 6 | 3.4311 | 25.95 | 2 | 595.4 | 31.8 | 65.7 | 10.8 |
| 2 0 3 | 3.4178 | 26.05 | 2 | 487.2 | 21.1 | 40.4 | 4.0 |
| 2 −1 1 | 3.4171 | 26.06 | 2 | 19.4 | 0.0 | 23.9 | 1.4 |
| 2 −1 0 | 3.4150 | 26.07 | 2 | 21.0 | 0.0 | 23.7 | 1.4 |
| 1 −2 3 | 3.3652 | 26.46 | 2 | 399.0 | 13.7 | 44.6 | 4.8 |
| 2 0 −2 | 3.3462 | 26.62 | 2 | 423.7 | 15.2 | 28.3 | 1.9 |
| −1 2 3 | 3.3335 | 26.72 | 2 | 373.6 | 11.8 | 41.7 | 4.1 |
| 2 −1 2 | 3.3286 | 26.76 | 2 | 42.1 | 0.1 | 25.6 | 1.5 |
| −2 1 1 | 3.3228 | 26.81 | 2 | 39.8 | 0.1 | 24.4 | 1.4 |
| 1 2 4 | 3.2412 | 27.50 | 2 | 174.9 | 2.4 | 25.1 | 1.4 |
| 1 2 −3 | 3.1880 | 27.97 | 2 | 315.7 | 7.6 | 43.5 | 4.1 |
| 2 0 4 | 3.1778 | 28.06 | 2 | 444.9 | 15.0 | 24.5 | 1.3 |
| 2 −1 3 | 3.1688 | 28.14 | 2 | 42.9 | 0.1 | 24.3 | 1.3 |
| 2 0 −3 | 3.0978 | 28.80 | 2 | 511.1 | 18.8 | 13.6 | 0.4 |
| 1 −2 4 | 3.0929 | 28.84 | 2 | 252.2 | 4.6 | 28.4 | 1.7 |
| 0 3 0 | 2.9847 | 29.91 | 2 | 7.4 | 0.0 | 45.4 | 3.9 |
| 0 3 1 | 2.9786 | 29.98 | 2 | 9.0 | 0.0 | 54.2 | 5.6 |
| 1 2 5 | 2.9669 | 30.10 | 2 | 411.6 | 11.1 | 56.5 | 6.0 |
| 0 0 7 | 2.9410 | 30.37 | 2 | 71.7 | 0.3 | 72.0 | 9.6 |
| 0 3 −1 | 2.9296 | 30.49 | 2 | 100.6 | 0.6 | 43.5 | 3.5 |
| 2 0 5 | 2.9215 | 30.58 | 2 | 141.0 | 1.3 | 81.3 | 12.1 |
| 1 2 −4 | 2.9145 | 30.65 | 2 | 131.8 | 1.1 | 25.9 | 1.2 |
| 0 3 2 | 2.9125 | 30.67 | 2 | 115.3 | 0.8 | 43.4 | 3.4 |
| 2 2 1 | 2.8589 | 31.26 | 2 | 27.4 | 0.0 | 29.5 | 1.5 |
| 2 0 −4 | 2.8419 | 31.45 | 2 | 208.5 | 2.6 | 121.0 | 25.5 |
| 2 2 0 | 2.8358 | 31.52 | 2 | 39.2 | 0.1 | 30.0 | 1.6 |
| 2 2 2 | 2.8278 | 31.61 | 2 | 44.6 | 0.1 | 30.4 | 1.6 |
| 1 −2 5 | 2.8229 | 31.67 | 2 | 257.8 | 3.9 | 27.3 | 1.3 |
| 0 3 −2 | 2.8228 | 31.67 | 2 | 92.1 | 0.5 | 82.9 | 11.8 |
| 0 3 3 | 2.7975 | 31.97 | 2 | 88.6 | 0.5 | 84.9 | 12.2 |
| 2 2 −1 | 2.7620 | 32.39 | 2 | 38.7 | 0.1 | 28.9 | 1.4 |
| 2 2 3 | 2.7473 | 32.57 | 2 | 37.0 | 0.1 | 28.3 | 1.3 |
| 0 3 −3 | 2.6803 | 33.40 | 2 | 123.6 | 0.8 | 72.1 | 8.1 |
| 2 0 6 | 2.6724 | 33.50 | 2 | 139.2 | 1.0 | 135.1 | 28.2 |
| 1 2 −5 | 2.6558 | 33.72 | 2 | 187.2 | 1.8 | 31.5 | 1.5 |
| 0 3 4 | 2.6500 | 33.80 | 2 | 136.1 | 0.9 | 61.2 | 5.7 |
| 2 0 −5 | 2.5980 | 34.49 | 2 | 64.0 | 0.2 | 127.6 | 23.9 |
| 0 0 8 | 2.5733 | 34.84 | 2 | 119.0 | 0.7 | 107.8 | 16.7 |
| 1 −2 6 | 2.5720 | 34.85 | 2 | 187.3 | 1.7 | 20.8 | 0.6 |
| −1 2 6 | 2.5438 | 35.25 | 2 | 231.0 | 2.5 | 26.8 | 1.0 |
| 0 3 −4 | 2.5189 | 35.61 | 2 | 207.8 | 2.0 | 11.6 | 0.2 |
| 0 3 5 | 2.4866 | 36.09 | 2 | 217.7 | 2.1 | 10.4 | 0.1 |
| 2 0 7 | 2.4427 | 36.76 | 2 | 93.7 | 0.4 | 135.7 | 24.0 |
| 2 0 −6 | 2.3755 | 37.84 | 2 | 184.9 | 1.4 | 131.6 | 21.4 |
| 0 3 −5 | 2.3521 | 38.23 | 2 | 268.8 | 2.8 | 23.5 | 0.7 |
| 2 3 1 | 2.3283 | 38.64 | 2 | 36.3 | 0.0 | 178.5 | 38.0 |
| 2 −3 0 | 2.3266 | 38.67 | 2 | 37.1 | 0.1 | 176.2 | 36.9 |
| −1 2 7 | 2.3218 | 38.75 | 2 | 195.4 | 1.4 | 24.0 | 0.7 |
| 0 3 6 | 2.3200 | 38.78 | 2 | 283.0 | 3.0 | 38.1 | 1.7 |
| 2 −3 1 | 2.3194 | 38.79 | 2 | 50.4 | 0.1 | 167.4 | 33.1 |
| 2 3 2 | 2.3153 | 38.87 | 2 | 46.4 | 0.1 | 164.1 | 31.7 |
| 2 3 0 | 2.3118 | 38.93 | 2 | 63.8 | 0.2 | 157.1 | 29.0 |
| −2 3 1 | 2.3046 | 39.05 | 2 | 65.4 | 0.2 | 150.1 | 26.3 |
| 0 0 9 | 2.2874 | 39.36 | 2 | 103.1 | 0.4 | 114.3 | 15.1 |
| 2 −3 2 | 2.2835 | 39.43 | 2 | 76.5 | 0.2 | 125.8 | 18.2 |
| 2 3 3 | 2.2742 | 39.60 | 2 | 88.4 | 0.3 | 112.5 | 14.4 |
| 2 3 −1 | 2.2676 | 39.72 | 2 | 86.3 | 0.3 | 108.5 | 13.3 |
| −2 3 2 | 2.2555 | 39.94 | 2 | 85.2 | 0.3 | 96.1 | 10.4 |
| 0 4 0 | 2.2385 | 40.26 | 2 | 201.9 | 1.4 | 27.0 | 0.8 |
| 2 0 8 | 2.2367 | 40.29 | 2 | 303.3 | 3.2 | 119.7 | 15.8 |
| 2 −3 3 | 2.2229 | 40.55 | 2 | 91.2 | 0.3 | 68.5 | 5.1 |
| 0 4 2 | 2.2144 | 40.71 | 2 | 204.7 | 1.4 | 21.0 | 0.5 |
| 1 2 −7 | 2.2138 | 40.72 | 2 | 293.3 | 2.9 | 25.4 | 0.7 |
| 0 4 −1 | 2.2116 | 40.77 | 2 | 181.2 | 1.1 | 23.2 | 0.6 |
| 2 3 4 | 2.2094 | 40.81 | 2 | 91.5 | 0.3 | 60.0 | 3.9 |
| 2 3 −2 | 2.2003 | 40.99 | 2 | 78.5 | 0.2 | 53.2 | 3.0 |
| 0 3 −6 | 2.1894 | 41.20 | 2 | 272.9 | 2.5 | 92.3 | 9.0 |
| −2 3 3 | 2.1845 | 41.30 | 2 | 74.3 | 0.2 | 42.6 | 1.9 |
| 2 0 −7 | 2.1771 | 41.44 | 2 | 154.4 | 0.8 | 128.3 | 17.3 |
| 3 2 1 | 2.1653 | 41.68 | 2 | 285.9 | 2.6 | 37.2 | 1.4 |
| 3 2 2 | 2.1594 | 41.80 | 2 | 203.3 | 1.3 | 27.5 | 0.8 |
| 3 −2 0 | 2.1594 | 41.80 | 2 | 263.6 | 2.2 | 32.2 | 1.1 |
| 0 3 7 | 2.1589 | 41.81 | 2 | 260.1 | 2.2 | 95.2 | 9.4 |
| 3 −2 2 | 2.1460 | 42.07 | 2 | 253.0 | 2.0 | 31.1 | 1.0 |
| −1 2 8 | 2.1263 | 42.48 | 2 | 203.7 | 1.3 | 22.5 | 0.5 |
| 0 0 10 | 2.0587 | 43.95 | 2 | 278.8 | 2.2 | 82.7 | 6.5 |
| 2 0 9 | 2.0546 | 44.04 | 2 | 195.8 | 1.1 | 133.6 | 16.8 |
| 0 3 −7 | 2.0362 | 44.46 | 2 | 161.2 | 0.7 | 91.1 | 7.7 |
| 0 3 8 | 2.0079 | 45.12 | 2 | 135.9 | 0.5 | 92.0 | 7.7 |
| 2 0 −8 | 2.0021 | 45.26 | 2 | 182.1 | 0.9 | 121.2 | 13.2 |
| 1 −2 9 | 1.9745 | 45.92 | 2 | 245.2 | 1.5 | 29.7 | 0.8 |
| −3 2 4 | 1.9399 | 46.79 | 2 | 225.6 | 1.3 | 26.1 | 0.6 |
| 0 3 −8 | 1.8950 | 47.97 | 2 | 121.2 | 0.3 | 96.2 | 7.5 |
| 2 0 10 | 1.8945 | 47.98 | 2 | 224.5 | 1.2 | 99.8 | 8.1 |
| 0 0 11 | 1.8715 | 48.61 | 2 | 209.4 | 1.0 | 55.9 | 2.5 |
| 0 3 9 | 1.8691 | 48.68 | 2 | 116.5 | 0.3 | 93.4 | 6.9 |
| 4 0 1 | 1.8543 | 49.09 | 2 | 452.0 | 4.5 | 114.3 | 10.2 |
| 3 2 7 | 1.8536 | 49.11 | 2 | 235.4 | 1.2 | 29.9 | 0.7 |
| 4 0 2 | 1.8515 | 49.17 | 2 | 306.1 | 2.1 | 91.9 | 6.6 |
| 2 0 −9 | 1.8484 | 49.26 | 2 | 258.3 | 1.5 | 85.6 | 5.7 |
| 4 0 0 | 1.8421 | 49.44 | 2 | 193.9 | 0.8 | 65.6 | 3.3 |
| 4 0 3 | 1.8339 | 49.67 | 2 | 122.0 | 0.3 | 48.9 | 1.8 |
| 0 3 −9 | 1.7664 | 51.71 | 2 | 71.8 | 0.1 | 77.8 | 4.4 |
| 4 0 5 | 1.7604 | 51.90 | 2 | 276.3 | 1.5 | 26.0 | 0.5 |
| 0 3 10 | 1.7429 | 52.46 | 2 | 64.3 | 0.1 | 74.3 | 3.9 |
| 0 3 −10 | 1.6502 | 55.65 | 2 | 18.7 | 0.0 | 51.7 | 1.7 |
| 0 3 11 | 1.6290 | 56.44 | 2 | 18.3 | 0.0 | 44.8 | 1.3 |
| 4 3 3 | 1.5689 | 58.81 | 2 | 54.4 | 0.0 | 49.5 | 1.4 |
| 4 3 0 | 1.5630 | 59.05 | 2 | 64.0 | 0.1 | 60.0 | 2.1 |
| −4 3 1 | 1.5594 | 59.20 | 2 | 70.5 | 0.1 | 62.1 | 2.2 |
| 4 −3 3 | 1.5562 | 59.34 | 2 | 74.0 | 0.1 | 64.3 | 2.4 |
| 4 3 4 | 1.5529 | 59.48 | 2 | 83.1 | 0.1 | 66.1 | 2.5 |
| 4 0 −6 | 1.5489 | 59.65 | 2 | 84.5 | 0.1 | 65.3 | 2.4 |
| 4 3 −1 | 1.5434 | 59.88 | 2 | 79.7 | 0.1 | 67.8 | 2.6 |
| −4 3 2 | 1.5383 | 60.10 | 2 | 91.1 | 0.1 | 64.9 | 2.4 |
| 4 −3 4 | 1.5337 | 60.30 | 2 | 95.0 | 0.1 | 62.6 | 2.2 |
| 4 3 5 | 1.5289 | 60.51 | 2 | 94.6 | 0.1 | 58.3 | 1.9 |
| 4 0 9 | 1.5250 | 60.68 | 2 | 41.2 | 0.0 | 83.0 | 3.8 |
| 4 3 −2 | 1.5163 | 61.06 | 2 | 119.4 | 0.2 | 45.2 | 1.1 |
| 0 6 1 | 1.4948 | 62.04 | 2 | 233.6 | 0.7 | 94.9 | 4.9 |
| 0 6 0 | 1.4923 | 62.15 | 2 | 215.0 | 0.6 | 83.3 | 3.7 |
| 0 6 2 | 1.4893 | 62.29 | 2 | 194.3 | 0.5 | 73.0 | 2.9 |
| 4 0 −7 | 1.4846 | 62.51 | 2 | 77.4 | 0.1 | 115.7 | 7.2 |
| 0 6 −1 | 1.4822 | 62.62 | 2 | 164.1 | 0.3 | 55.9 | 1.7 |
| 0 0 14 | 1.4705 | 63.18 | 2 | 160.8 | 0.3 | 105.3 | 5.8 |
| 4 0 10 | 1.4608 | 63.65 | 2 | 34.2 | 0.0 | 118.0 | 7.3 |
| 4 3 −4 | 1.4442 | 64.47 | 2 | 191.6 | 0.4 | 48.4 | 1.2 |
| −4 3 5 | 1.4359 | 64.89 | 2 | 190.7 | 0.4 | 57.7 | 1.7 |
| 4 −3 7 | 1.4284 | 65.27 | 2 | 189.8 | 0.4 | 64.7 | 2.1 |
| 4 0 −8 | 1.4209 | 65.65 | 2 | 162.2 | 0.3 | 94.3 | 4.4 |
| 4 3 8 | 1.4206 | 65.67 | 2 | 182.6 | 0.4 | 68.9 | 2.4 |
| 4 3 −5 | 1.4019 | 66.66 | 2 | 172.3 | 0.3 | 84.3 | 3.5 |
| 4 0 11 | 1.3975 | 66.90 | 2 | 212.7 | 0.5 | 82.8 | 3.3 |
| −4 3 6 | 1.3931 | 67.14 | 2 | 163.4 | 0.3 | 86.8 | 3.6 |
| 4 −3 8 | 1.3852 | 67.57 | 2 | 149.1 | 0.2 | 88.8 | 3.8 |
| 4 3 9 | 1.3768 | 68.04 | 2 | 134.3 | 0.2 | 92.4 | 4.0 |
| 0 0 15 | 1.3725 | 68.29 | 2 | 46.8 | 0.0 | 107.6 | 5.5 |
| 0 3 −13 | 1.3662 | 68.64 | 2 | 84.6 | 0.1 | 49.2 | 1.1 |
| 4 0 −9 | 1.3588 | 69.07 | 2 | 163.2 | 0.3 | 76.6 | 2.7 |
| 4 3 −6 | 1.3572 | 69.16 | 2 | 105.6 | 0.1 | 92.7 | 4.0 |
| 0 3 14 | 1.3507 | 69.54 | 2 | 69.4 | 0.0 | 56.4 | 1.5 |
| −4 3 7 | 1.3481 | 69.70 | 2 | 93.7 | 0.1 | 92.3 | 3.9 |

### Limits

As a test, six supercells were drawn from the harmonic phonons' own distribution of displacements, with zero-point motion. This is the rms force that the harmonic constants miss in them, as a share of the whole, at the first of 100, 300 and 600 K where it passes 40%. The test's supercell is smaller than the phonons', and has harmonic constants of its own. A large share need not shift an element's mean frequency much.

| T (K) | All atoms of S1 | O | Ti | Xe |
| --- | --- | --- | --- | --- |
| 100 | 87% | 91% | 18% | 48% |

Texture, absorption, anomalous scattering and diffuse scattering are left out. The peaks' angles have no error bar, since the learned potential's relaxed structure is too far from DFT's for their lines to be compared. No thermal expansion could be calculated for S1, so its cell is the static one, and a warm sample's lines would shift. The neutron pattern is the nuclei's alone, with no magnetic lines. For these phonons DFT's structure of S1 was relaxed afresh in the learned potential, which changed it by 1.6% in volume and up to 0.34 Å in an atom's place. Only the thermal motion and expansion come from the result, which can differ from the search's structure too. With the force constants interpolated between the supercell's own wave vectors, S1 has imaginary modes down to 0.38i THz, which are left out of any sum that meets them. At q = (0, 1/2, 0) in the conventional cell's reciprocal axes, interpolation gives 0.38i THz, and a supercell that holds that wave vector gives 0.38i THz. So the structure may distort when cold, and values that hang on the lowest modes are unsure. In S1 87% of the rms force at 100 K isn't harmonic, so its values at that temperature and above are rough. No separate long-range electric term is added to the phonons, so the splitting of longitudinal from transverse optical modes is missing at Γ and rough near it.

## Local structure and the atoms' vibrations of polymorph S1

The phonons here are calculated in the learned interatomic potential that was used for the structure search.

Total scattering and X-ray absorption fine structure see distances between atoms, blurred by vibration. Neighbours tend to move together, so the blur is less than their separate motions would give. For two atoms joined by the unit vector d, the mean square relative displacement is σ² = d·U₁·d + d·U₂·d − 2⟨(d·u₁)(d·u₂)⟩, where U is an atom's own mean square displacement and the last term is summed over all the phonons with their phases.

### Polymorph S1

The phonons are the learned potential's, from a supercell of 1920 atoms and a mesh of 10×8×4 wave vectors. Distances are those of its static structure, with no thermal expansion.

#### Near contacts

Each row is a set of contacts that symmetry makes equal, in the first shell of its two elements. Two elements are listed if their shortest distance is within 1.25 times the larger of their nearest-neighbour distances. A shell ends at the widest gap in their distances that begins within 1.35 times the shortest. σ² is in Å². The last column is the share of the two atoms' separate motion at 300 K that their moving together removes.

| Pair | Length (Å) | In the primitive cell | σ² at 20 K | σ² at 100 K | σ² at 200 K | σ² at 300 K | σ² at 450 K | σ² at 600 K | Correlation |
| --- | --- | --- | --- | --- | --- | --- | --- | --- | --- |
| O–O | 1.207 | 1 | 0.0013 | 0.0013 | 0.0013 | 0.0013 | 0.0013 | 0.0014 | 100% |
| O–O | 1.207 | 1 | 0.0013 | 0.0013 | 0.0013 | 0.0013 | 0.0013 | 0.0014 | 100% |
| O–O | 1.207 | 1 | 0.0013 | 0.0013 | 0.0013 | 0.0013 | 0.0013 | 0.0014 | 100% |
| O–O | 1.207 | 1 | 0.0013 | 0.0013 | 0.0013 | 0.0013 | 0.0013 | 0.0014 | 100% |
| O–O | 1.207 | 1 | 0.0013 | 0.0013 | 0.0013 | 0.0013 | 0.0013 | 0.0014 | 100% |
| O–O | 1.207 | 1 | 0.0013 | 0.0013 | 0.0013 | 0.0013 | 0.0013 | 0.0014 | 100% |
| Ti–O | 1.814 | 1 | 0.0023 | 0.0024 | 0.0025 | 0.0028 | 0.0035 | 0.0043 | 85% |
| Ti–O | 1.814 | 1 | 0.0023 | 0.0024 | 0.0025 | 0.0028 | 0.0035 | 0.0043 | 85% |
| Ti–O | 1.814 | 1 | 0.0023 | 0.0024 | 0.0025 | 0.0028 | 0.0035 | 0.0043 | 85% |
| Ti–O | 1.814 | 1 | 0.0023 | 0.0024 | 0.0025 | 0.0028 | 0.0035 | 0.0043 | 85% |
| Ti–O | 1.814 | 1 | 0.0023 | 0.0024 | 0.0025 | 0.0028 | 0.0035 | 0.0043 | 85% |
| Ti–O | 1.814 | 1 | 0.0023 | 0.0024 | 0.0025 | 0.0028 | 0.0035 | 0.0043 | 85% |
| Ti–O | 1.814 | 1 | 0.0023 | 0.0024 | 0.0025 | 0.0028 | 0.0035 | 0.0043 | 85% |
| Ti–O | 1.814 | 1 | 0.0023 | 0.0024 | 0.0025 | 0.0028 | 0.0035 | 0.0043 | 85% |
| Ti–O | 1.814 | 1 | 0.0023 | 0.0024 | 0.0025 | 0.0028 | 0.0035 | 0.0043 | 85% |
| Ti–O | 1.814 | 1 | 0.0023 | 0.0024 | 0.0025 | 0.0028 | 0.0035 | 0.0043 | 85% |
| Ti–O | 1.814 | 1 | 0.0023 | 0.0024 | 0.0025 | 0.0028 | 0.0035 | 0.0043 | 85% |
| Ti–O | 1.815 | 1 | 0.0023 | 0.0024 | 0.0025 | 0.0028 | 0.0035 | 0.0043 | 85% |
| Ti–O | 1.815 | 1 | 0.0023 | 0.0024 | 0.0025 | 0.0028 | 0.0035 | 0.0043 | 85% |
| Ti–O | 1.815 | 1 | 0.0023 | 0.0024 | 0.0025 | 0.0029 | 0.0035 | 0.0043 | 85% |
| Ti–O | 1.815 | 1 | 0.0023 | 0.0024 | 0.0025 | 0.0028 | 0.0035 | 0.0043 | 85% |
| Ti–O | 1.815 | 1 | 0.0023 | 0.0024 | 0.0025 | 0.0028 | 0.0035 | 0.0043 | 85% |
| Ti–O | 1.815 | 1 | 0.0023 | 0.0024 | 0.0025 | 0.0028 | 0.0035 | 0.0043 | 85% |
| Ti–O | 1.815 | 1 | 0.0023 | 0.0024 | 0.0025 | 0.0028 | 0.0035 | 0.0043 | 85% |
| Ti–O | 1.815 | 1 | 0.0023 | 0.0024 | 0.0025 | 0.0028 | 0.0035 | 0.0043 | 85% |
| Ti–O | 1.815 | 1 | 0.0023 | 0.0024 | 0.0025 | 0.0028 | 0.0035 | 0.0043 | 85% |
| Ti–O | 1.815 | 1 | 0.0023 | 0.0024 | 0.0025 | 0.0028 | 0.0035 | 0.0043 | 85% |
| Ti–O | 1.815 | 1 | 0.0023 | 0.0024 | 0.0025 | 0.0028 | 0.0035 | 0.0043 | 85% |
| Ti–O | 1.815 | 1 | 0.0023 | 0.0024 | 0.0025 | 0.0028 | 0.0035 | 0.0043 | 85% |
| Ti–O | 1.815 | 1 | 0.0023 | 0.0024 | 0.0025 | 0.0028 | 0.0035 | 0.0043 | 85% |
| Ti–O | 1.956 | 1 | 0.0027 | 0.0028 | 0.0031 | 0.0037 | 0.0047 | 0.0059 | 70% |
| Ti–O | 1.957 | 1 | 0.0027 | 0.0028 | 0.0031 | 0.0037 | 0.0048 | 0.0059 | 71% |
| Ti–O | 1.957 | 1 | 0.0027 | 0.0028 | 0.0031 | 0.0037 | 0.0047 | 0.0059 | 70% |
| Ti–O | 1.957 | 1 | 0.0027 | 0.0028 | 0.0031 | 0.0037 | 0.0047 | 0.0059 | 71% |
| Ti–O | 1.957 | 1 | 0.0027 | 0.0028 | 0.0031 | 0.0037 | 0.0047 | 0.0059 | 71% |
| Ti–O | 1.957 | 1 | 0.0027 | 0.0028 | 0.0031 | 0.0037 | 0.0047 | 0.0059 | 70% |
| Ti–O | 1.957 | 1 | 0.0027 | 0.0028 | 0.0031 | 0.0037 | 0.0047 | 0.0059 | 71% |
| Ti–O | 1.957 | 1 | 0.0027 | 0.0028 | 0.0031 | 0.0037 | 0.0048 | 0.0059 | 70% |
| Ti–O | 1.957 | 1 | 0.0027 | 0.0028 | 0.0031 | 0.0037 | 0.0048 | 0.0059 | 71% |
| Ti–O | 1.957 | 1 | 0.0027 | 0.0028 | 0.0031 | 0.0037 | 0.0048 | 0.0059 | 70% |
| Ti–O | 1.957 | 1 | 0.0027 | 0.0028 | 0.0031 | 0.0037 | 0.0048 | 0.0059 | 70% |
| Ti–O | 1.957 | 1 | 0.0027 | 0.0028 | 0.0031 | 0.0037 | 0.0048 | 0.0059 | 71% |
| Ti–O | 1.957 | 1 | 0.0027 | 0.0028 | 0.0031 | 0.0037 | 0.0047 | 0.0059 | 71% |
| Ti–O | 1.957 | 1 | 0.0027 | 0.0028 | 0.0031 | 0.0037 | 0.0048 | 0.0059 | 70% |
| Ti–O | 1.957 | 1 | 0.0027 | 0.0028 | 0.0031 | 0.0037 | 0.0047 | 0.0059 | 71% |
| Ti–O | 1.957 | 1 | 0.0027 | 0.0028 | 0.0031 | 0.0037 | 0.0048 | 0.0059 | 70% |
| Ti–O | 1.957 | 1 | 0.0027 | 0.0028 | 0.0031 | 0.0037 | 0.0047 | 0.0059 | 71% |
| Ti–O | 1.957 | 1 | 0.0027 | 0.0028 | 0.0031 | 0.0037 | 0.0048 | 0.0059 | 70% |
| Ti–O | 1.957 | 1 | 0.0027 | 0.0028 | 0.0031 | 0.0037 | 0.0048 | 0.0059 | 70% |
| Ti–O | 1.957 | 1 | 0.0027 | 0.0028 | 0.0031 | 0.0037 | 0.0047 | 0.0059 | 71% |
| Ti–O | 1.957 | 1 | 0.0027 | 0.0028 | 0.0031 | 0.0037 | 0.0048 | 0.0059 | 70% |
| Ti–O | 1.957 | 1 | 0.0027 | 0.0028 | 0.0031 | 0.0037 | 0.0048 | 0.0059 | 70% |
| Ti–O | 1.957 | 1 | 0.0027 | 0.0028 | 0.0031 | 0.0037 | 0.0048 | 0.0059 | 70% |
| Ti–O | 1.958 | 1 | 0.0027 | 0.0028 | 0.0031 | 0.0037 | 0.0048 | 0.0059 | 70% |
| Ti–O | 2.168 | 1 | 0.0042 | 0.0044 | 0.0056 | 0.0073 | 0.0100 | 0.0129 | 71% |
| Ti–O | 2.169 | 1 | 0.0042 | 0.0044 | 0.0056 | 0.0073 | 0.0100 | 0.0129 | 71% |
| Ti–O | 2.169 | 1 | 0.0042 | 0.0044 | 0.0056 | 0.0073 | 0.0100 | 0.0129 | 71% |
| Ti–O | 2.169 | 1 | 0.0042 | 0.0044 | 0.0056 | 0.0072 | 0.0100 | 0.0129 | 71% |
| Ti–O | 2.169 | 1 | 0.0042 | 0.0044 | 0.0056 | 0.0072 | 0.0100 | 0.0129 | 71% |
| Ti–O | 2.169 | 1 | 0.0042 | 0.0045 | 0.0056 | 0.0073 | 0.0100 | 0.0130 | 71% |
| Ti–O | 2.170 | 1 | 0.0042 | 0.0045 | 0.0056 | 0.0073 | 0.0100 | 0.0130 | 71% |
| Ti–O | 2.170 | 1 | 0.0042 | 0.0045 | 0.0056 | 0.0073 | 0.0100 | 0.0129 | 71% |
| Ti–O | 2.170 | 1 | 0.0042 | 0.0045 | 0.0056 | 0.0073 | 0.0100 | 0.0130 | 71% |
| Ti–O | 2.170 | 1 | 0.0042 | 0.0045 | 0.0056 | 0.0073 | 0.0101 | 0.0130 | 71% |
| Ti–O | 2.170 | 1 | 0.0042 | 0.0045 | 0.0056 | 0.0073 | 0.0100 | 0.0130 | 71% |
| Ti–O | 2.170 | 1 | 0.0042 | 0.0045 | 0.0056 | 0.0073 | 0.0101 | 0.0130 | 71% |
| Ti–O | 2.170 | 1 | 0.0042 | 0.0045 | 0.0056 | 0.0073 | 0.0101 | 0.0130 | 71% |
| Ti–O | 2.170 | 1 | 0.0042 | 0.0045 | 0.0056 | 0.0073 | 0.0101 | 0.0130 | 71% |
| Ti–O | 2.171 | 1 | 0.0042 | 0.0045 | 0.0057 | 0.0073 | 0.0101 | 0.0130 | 71% |
| Ti–O | 2.171 | 1 | 0.0042 | 0.0045 | 0.0057 | 0.0073 | 0.0101 | 0.0131 | 71% |
| Ti–O | 2.172 | 1 | 0.0042 | 0.0045 | 0.0057 | 0.0073 | 0.0102 | 0.0131 | 71% |
| Ti–O | 2.172 | 1 | 0.0042 | 0.0045 | 0.0057 | 0.0073 | 0.0102 | 0.0131 | 70% |
| Ti–O | 2.172 | 1 | 0.0042 | 0.0045 | 0.0057 | 0.0073 | 0.0101 | 0.0131 | 71% |
| Ti–O | 2.172 | 1 | 0.0042 | 0.0045 | 0.0057 | 0.0074 | 0.0102 | 0.0132 | 71% |
| Ti–O | 2.172 | 1 | 0.0042 | 0.0045 | 0.0057 | 0.0073 | 0.0102 | 0.0131 | 71% |
| Ti–O | 2.173 | 1 | 0.0042 | 0.0045 | 0.0057 | 0.0074 | 0.0102 | 0.0132 | 71% |
| Ti–O | 2.173 | 1 | 0.0042 | 0.0045 | 0.0057 | 0.0074 | 0.0102 | 0.0132 | 70% |
| Ti–O | 2.173 | 1 | 0.0042 | 0.0045 | 0.0057 | 0.0074 | 0.0102 | 0.0132 | 70% |
| Xe–O | 3.580 | 1 | 0.0080 | 0.0211 | 0.0395 | 0.0583 | 0.0867 | 0.1153 | 26% |
| Xe–O | 3.599 | 1 | 0.0084 | 0.0231 | 0.0435 | 0.0643 | 0.0957 | 0.1272 | 26% |
| Xe–O | 3.607 | 1 | 0.0085 | 0.0236 | 0.0445 | 0.0658 | 0.0979 | 0.1302 | 25% |
| Xe–O | 3.612 | 1 | 0.0084 | 0.0230 | 0.0432 | 0.0639 | 0.0951 | 0.1264 | 26% |
| Xe–O | 3.615 | 1 | 0.0082 | 0.0225 | 0.0423 | 0.0625 | 0.0930 | 0.1237 | 24% |
| Xe–O | 3.626 | 1 | 0.0094 | 0.0281 | 0.0535 | 0.0793 | 0.1182 | 0.1573 | 22% |
| Xe–O | 3.637 | 1 | 0.0085 | 0.0234 | 0.0441 | 0.0652 | 0.0971 | 0.1291 | 22% |
| Xe–O | 3.641 | 1 | 0.0085 | 0.0234 | 0.0441 | 0.0652 | 0.0971 | 0.1291 | 23% |
| Xe–O | 3.642 | 1 | 0.0085 | 0.0235 | 0.0442 | 0.0653 | 0.0973 | 0.1293 | 23% |
| Xe–O | 3.652 | 1 | 0.0097 | 0.0293 | 0.0560 | 0.0830 | 0.1237 | 0.1646 | 21% |
| Xe–O | 3.668 | 1 | 0.0180 | 0.0417 | 0.0792 | 0.1176 | 0.1757 | 0.2339 | 54% |
| Xe–O | 3.669 | 1 | 0.0097 | 0.0296 | 0.0566 | 0.0839 | 0.1251 | 0.1665 | 21% |
| Xe–O | 3.679 | 1 | 0.0099 | 0.0306 | 0.0585 | 0.0868 | 0.1296 | 0.1724 | 21% |
| Xe–O | 3.682 | 1 | 0.0086 | 0.0243 | 0.0459 | 0.0679 | 0.1012 | 0.1345 | 21% |
| Xe–O | 3.683 | 1 | 0.0187 | 0.0446 | 0.0851 | 0.1265 | 0.1890 | 0.2516 | 51% |
| Xe–O | 3.705 | 1 | 0.0106 | 0.0336 | 0.0646 | 0.0959 | 0.1431 | 0.1905 | 19% |
| Xe–O | 3.705 | 1 | 0.0093 | 0.0275 | 0.0523 | 0.0776 | 0.1157 | 0.1539 | 20% |
| Xe–O | 3.706 | 1 | 0.0106 | 0.0336 | 0.0645 | 0.0958 | 0.1431 | 0.1904 | 19% |
| Xe–O | 3.707 | 1 | 0.0180 | 0.0489 | 0.0945 | 0.1408 | 0.2105 | 0.2803 | 37% |
| Xe–O | 3.714 | 1 | 0.0248 | 0.0772 | 0.1507 | 0.2249 | 0.3367 | 0.4486 | 47% |
| Xe–O | 3.716 | 1 | 0.0310 | 0.1018 | 0.1995 | 0.2981 | 0.4463 | 0.5948 | 43% |
| Xe–O | 3.718 | 1 | 0.0291 | 0.0921 | 0.1802 | 0.2691 | 0.4029 | 0.5368 | 46% |
| Xe–O | 3.723 | 1 | 0.0199 | 0.0559 | 0.1083 | 0.1615 | 0.2416 | 0.3217 | 43% |
| Xe–O | 3.729 | 1 | 0.0260 | 0.0811 | 0.1584 | 0.2366 | 0.3542 | 0.4719 | 56% |
| Xe–O | 3.732 | 1 | 0.0195 | 0.0552 | 0.1070 | 0.1595 | 0.2386 | 0.3178 | 43% |
| Xe–O | 3.747 | 1 | 0.0202 | 0.0592 | 0.1151 | 0.1716 | 0.2568 | 0.3420 | 39% |
| Xe–O | 3.788 | 1 | 0.0221 | 0.0591 | 0.1141 | 0.1700 | 0.2543 | 0.3386 | 45% |
| Xe–O | 3.809 | 1 | 0.0252 | 0.0866 | 0.1702 | 0.2543 | 0.3808 | 0.5075 | 38% |
| Xe–O | 3.809 | 1 | 0.0236 | 0.0657 | 0.1271 | 0.1895 | 0.2835 | 0.3776 | 49% |
| Xe–O | 3.821 | 1 | 0.0238 | 0.0669 | 0.1298 | 0.1935 | 0.2895 | 0.3856 | 35% |
| Xe–O | 3.827 | 1 | 0.0249 | 0.0853 | 0.1675 | 0.2503 | 0.3749 | 0.4995 | 34% |
| Xe–O | 3.828 | 1 | 0.0232 | 0.0755 | 0.1477 | 0.2206 | 0.3302 | 0.4400 | 26% |
| Xe–O | 3.831 | 1 | 0.0103 | 0.0329 | 0.0632 | 0.0938 | 0.1401 | 0.1864 | 14% |
| Xe–O | 3.846 | 1 | 0.0254 | 0.0745 | 0.1449 | 0.2162 | 0.3236 | 0.4311 | 35% |
| Xe–O | 3.852 | 1 | 0.0106 | 0.0343 | 0.0658 | 0.0978 | 0.1460 | 0.1943 | 14% |
| Xe–O | 3.856 | 1 | 0.0253 | 0.0876 | 0.1722 | 0.2574 | 0.3855 | 0.5136 | 28% |
| Xe–O | 3.862 | 1 | 0.0099 | 0.0307 | 0.0586 | 0.0870 | 0.1298 | 0.1728 | 14% |
| Xe–O | 3.871 | 1 | 0.0442 | 0.1687 | 0.3335 | 0.4991 | 0.7479 | 0.9969 | 12% |
| Xe–O | 3.877 | 1 | 0.0314 | 0.1162 | 0.2293 | 0.3430 | 0.5139 | 0.6848 | 30% |
| Xe–O | 3.883 | 1 | 0.0106 | 0.0339 | 0.0651 | 0.0967 | 0.1443 | 0.1920 | 13% |
| Xe–O | 3.910 | 1 | 0.0283 | 0.0871 | 0.1701 | 0.2540 | 0.3803 | 0.5067 | 40% |
| Xe–O | 3.911 | 1 | 0.0263 | 0.0901 | 0.1770 | 0.2645 | 0.3961 | 0.5278 | 14% |
| Xe–O | 3.911 | 1 | 0.0318 | 0.1047 | 0.2054 | 0.3070 | 0.4597 | 0.6125 | 31% |
| Xe–O | 3.918 | 1 | 0.0282 | 0.0866 | 0.1691 | 0.2525 | 0.3780 | 0.5036 | 34% |
| Xe–O | 3.937 | 1 | 0.0467 | 0.1813 | 0.3586 | 0.5368 | 0.8045 | 1.0723 | 7% |
| Xe–O | 3.940 | 1 | 0.0116 | 0.0394 | 0.0762 | 0.1133 | 0.1693 | 0.2253 | 11% |
| Xe–O | 3.948 | 1 | 0.0112 | 0.0371 | 0.0715 | 0.1063 | 0.1587 | 0.2113 | 12% |
| Xe–O | 3.952 | 1 | 0.0331 | 0.1112 | 0.2184 | 0.3265 | 0.4889 | 0.6516 | 21% |
| Xe–O | 3.959 | 1 | 0.0105 | 0.0339 | 0.0652 | 0.0969 | 0.1446 | 0.1925 | 12% |
| Xe–O | 3.960 | 1 | 0.0106 | 0.0343 | 0.0659 | 0.0979 | 0.1461 | 0.1945 | 11% |
| Xe–O | 4.013 | 1 | 0.0580 | 0.2482 | 0.4934 | 0.7392 | 1.1082 | 1.4773 | 10% |
| Xe–O | 4.051 | 1 | 0.0332 | 0.1235 | 0.2439 | 0.3648 | 0.5466 | 0.7285 | 5% |
| Xe–O | 4.096 | 1 | 0.0321 | 0.1204 | 0.2377 | 0.3556 | 0.5327 | 0.7099 | 6% |
| Xe–O | 4.099 | 1 | 0.0347 | 0.1323 | 0.2614 | 0.3912 | 0.5861 | 0.7811 | 5% |
| Xe–O | 4.178 | 1 | 0.0413 | 0.1626 | 0.3220 | 0.4820 | 0.7223 | 0.9628 | −1% |
| Xe–O | 4.281 | 1 | 0.0721 | 0.3191 | 0.6352 | 0.9518 | 1.4271 | 1.9025 | −9% |
| Xe–O | 4.296 | 1 | 0.0113 | 0.0383 | 0.0739 | 0.1099 | 0.1642 | 0.2186 | 7% |
| Xe–O | 4.312 | 1 | 0.0116 | 0.0397 | 0.0767 | 0.1142 | 0.1706 | 0.2271 | 7% |
| Ti–Xe | 4.321 | 1 | 0.0069 | 0.0218 | 0.0423 | 0.0630 | 0.0942 | 0.1255 | 24% |
| Ti–Xe | 4.340 | 1 | 0.0071 | 0.0229 | 0.0445 | 0.0663 | 0.0991 | 0.1320 | 23% |
| Ti–Xe | 4.382 | 1 | 0.0070 | 0.0226 | 0.0439 | 0.0654 | 0.0977 | 0.1302 | 23% |
| Ti–Xe | 4.401 | 1 | 0.0077 | 0.0259 | 0.0503 | 0.0750 | 0.1122 | 0.1495 | 21% |
| Ti–Xe | 4.408 | 1 | 0.0073 | 0.0237 | 0.0460 | 0.0686 | 0.1026 | 0.1366 | 22% |
| Ti–Xe | 4.408 | 1 | 0.0073 | 0.0239 | 0.0464 | 0.0691 | 0.1033 | 0.1376 | 22% |
| Ti–Xe | 4.417 | 1 | 0.0086 | 0.0301 | 0.0589 | 0.0879 | 0.1316 | 0.1753 | 19% |
| Ti–Xe | 4.424 | 1 | 0.0084 | 0.0294 | 0.0575 | 0.0858 | 0.1284 | 0.1710 | 20% |
| Ti–Xe | 4.555 | 1 | 0.0074 | 0.0243 | 0.0472 | 0.0703 | 0.1051 | 0.1400 | 20% |
| Ti–Xe | 4.570 | 1 | 0.0077 | 0.0260 | 0.0505 | 0.0753 | 0.1127 | 0.1501 | 20% |
| Ti–Xe | 4.660 | 1 | 0.0079 | 0.0267 | 0.0520 | 0.0776 | 0.1160 | 0.1546 | 19% |
| Ti–Xe | 4.663 | 1 | 0.0077 | 0.0260 | 0.0507 | 0.0756 | 0.1131 | 0.1507 | 20% |
| Ti–Xe | 4.667 | 1 | 0.0101 | 0.0378 | 0.0742 | 0.1109 | 0.1660 | 0.2212 | 14% |
| Ti–Xe | 4.686 | 1 | 0.0103 | 0.0387 | 0.0760 | 0.1135 | 0.1700 | 0.2265 | 14% |
| Ti–Xe | 4.735 | 1 | 0.0108 | 0.0414 | 0.0814 | 0.1217 | 0.1822 | 0.2428 | 15% |
| Ti–Xe | 4.736 | 1 | 0.0106 | 0.0401 | 0.0789 | 0.1179 | 0.1765 | 0.2352 | 15% |
| Ti–Xe | 4.858 | 1 | 0.0077 | 0.0259 | 0.0505 | 0.0753 | 0.1126 | 0.1500 | 19% |
| Ti–Xe | 4.861 | 1 | 0.0076 | 0.0255 | 0.0496 | 0.0740 | 0.1107 | 0.1474 | 19% |
| Ti–Xe | 4.892 | 1 | 0.0071 | 0.0230 | 0.0446 | 0.0664 | 0.0994 | 0.1323 | 20% |
| Ti–Xe | 4.893 | 1 | 0.0081 | 0.0279 | 0.0544 | 0.0812 | 0.1215 | 0.1618 | 18% |
| Ti–Xe | 4.905 | 1 | 0.0074 | 0.0244 | 0.0474 | 0.0707 | 0.1057 | 0.1408 | 20% |
| Ti–Xe | 4.912 | 1 | 0.0083 | 0.0287 | 0.0560 | 0.0835 | 0.1250 | 0.1665 | 17% |
| Ti–Xe | 4.981 | 1 | 0.0092 | 0.0332 | 0.0650 | 0.0970 | 0.1452 | 0.1934 | 15% |
| Ti–Xe | 4.981 | 1 | 0.0094 | 0.0341 | 0.0668 | 0.0998 | 0.1495 | 0.1991 | 15% |
| Ti–Xe | 5.083 | 1 | 0.0074 | 0.0244 | 0.0475 | 0.0708 | 0.1059 | 0.1411 | 17% |
| Ti–Xe | 5.083 | 1 | 0.0074 | 0.0243 | 0.0473 | 0.0704 | 0.1054 | 0.1403 | 17% |
| Ti–Xe | 5.089 | 1 | 0.0074 | 0.0246 | 0.0478 | 0.0712 | 0.1065 | 0.1418 | 17% |
| Ti–Xe | 5.104 | 1 | 0.0075 | 0.0250 | 0.0487 | 0.0726 | 0.1085 | 0.1446 | 16% |
| Ti–Xe | 5.126 | 1 | 0.0088 | 0.0315 | 0.0616 | 0.0920 | 0.1377 | 0.1834 | 16% |
| Ti–Xe | 5.133 | 1 | 0.0091 | 0.0328 | 0.0642 | 0.0959 | 0.1436 | 0.1913 | 15% |
| Ti–Xe | 5.165 | 1 | 0.0077 | 0.0263 | 0.0512 | 0.0763 | 0.1141 | 0.1520 | 16% |
| Ti–Xe | 5.181 | 1 | 0.0082 | 0.0284 | 0.0555 | 0.0828 | 0.1239 | 0.1651 | 15% |
| Ti–Xe | 5.401 | 1 | 0.0099 | 0.0370 | 0.0725 | 0.1084 | 0.1623 | 0.2162 | 10% |
| Ti–Xe | 5.416 | 1 | 0.0101 | 0.0379 | 0.0745 | 0.1113 | 0.1667 | 0.2221 | 9% |
| Ti–Xe | 5.426 | 1 | 0.0092 | 0.0336 | 0.0657 | 0.0982 | 0.1470 | 0.1958 | 9% |
| Ti–Xe | 5.441 | 1 | 0.0097 | 0.0358 | 0.0702 | 0.1049 | 0.1571 | 0.2093 | 9% |
| Ti–Xe | 5.518 | 1 | 0.0109 | 0.0420 | 0.0826 | 0.1235 | 0.1849 | 0.2464 | 7% |
| Ti–Xe | 5.523 | 1 | 0.0105 | 0.0399 | 0.0784 | 0.1171 | 0.1754 | 0.2337 | 8% |
| Ti–Xe | 5.545 | 1 | 0.0098 | 0.0365 | 0.0717 | 0.1071 | 0.1603 | 0.2136 | 9% |
| Ti–Xe | 5.546 | 1 | 0.0099 | 0.0368 | 0.0722 | 0.1079 | 0.1615 | 0.2152 | 8% |
| Xe–Xe | 4.230 | 1 | 0.0092 | 0.0326 | 0.0643 | 0.0962 | 0.1441 | 0.1920 | 54% |
| Xe–Xe | 4.271 | 1 | 0.0093 | 0.0332 | 0.0655 | 0.0981 | 0.1469 | 0.1958 | 40% |
| Xe–Xe | 4.280 | 1 | 0.0097 | 0.0353 | 0.0697 | 0.1043 | 0.1563 | 0.2083 | 44% |
| Xe–Xe | 4.295 | 1 | 0.0106 | 0.0398 | 0.0786 | 0.1176 | 0.1763 | 0.2350 | 50% |
| Xe–Xe | 4.297 | 1 | 0.0103 | 0.0379 | 0.0748 | 0.1120 | 0.1679 | 0.2237 | 46% |
| Xe–Xe | 4.306 | 1 | 0.0104 | 0.0385 | 0.0761 | 0.1140 | 0.1708 | 0.2276 | 44% |
| Xe–Xe | 4.306 | 1 | 0.0104 | 0.0387 | 0.0766 | 0.1146 | 0.1717 | 0.2289 | 41% |
| Xe–Xe | 4.309 | 1 | 0.0102 | 0.0376 | 0.0743 | 0.1112 | 0.1667 | 0.2222 | 41% |
| Xe–Xe | 4.317 | 1 | 0.0110 | 0.0417 | 0.0825 | 0.1234 | 0.1850 | 0.2466 | 46% |
| Xe–Xe | 4.317 | 1 | 0.0107 | 0.0401 | 0.0792 | 0.1185 | 0.1776 | 0.2368 | 44% |
| Xe–Xe | 4.319 | 1 | 0.0111 | 0.0419 | 0.0828 | 0.1240 | 0.1858 | 0.2476 | 46% |
| Xe–Xe | 4.321 | 1 | 0.0103 | 0.0381 | 0.0752 | 0.1126 | 0.1687 | 0.2249 | 40% |
| Xe–Xe | 4.321 | 1 | 0.0105 | 0.0390 | 0.0770 | 0.1153 | 0.1727 | 0.2302 | 36% |
| Xe–Xe | 4.324 | 1 | 0.0112 | 0.0427 | 0.0845 | 0.1265 | 0.1896 | 0.2527 | 45% |
| Xe–Xe | 4.328 | 1 | 0.0113 | 0.0429 | 0.0848 | 0.1270 | 0.1903 | 0.2537 | 47% |
| Xe–Xe | 4.333 | 1 | 0.0114 | 0.0434 | 0.0858 | 0.1285 | 0.1925 | 0.2566 | 46% |
| Xe–Xe | 4.338 | 1 | 0.0106 | 0.0393 | 0.0778 | 0.1164 | 0.1744 | 0.2325 | 38% |
| Xe–Xe | 4.340 | 1 | 0.0112 | 0.0427 | 0.0844 | 0.1264 | 0.1894 | 0.2525 | 42% |
| Xe–Xe | 4.342 | 1 | 0.0107 | 0.0399 | 0.0789 | 0.1181 | 0.1770 | 0.2359 | 38% |
| Xe–Xe | 4.346 | 1 | 0.0113 | 0.0431 | 0.0852 | 0.1275 | 0.1911 | 0.2548 | 43% |
| Xe–Xe | 4.350 | 1 | 0.0126 | 0.0495 | 0.0981 | 0.1469 | 0.2202 | 0.2936 | 48% |
| Xe–Xe | 4.359 | 1 | 0.0111 | 0.0420 | 0.0831 | 0.1245 | 0.1865 | 0.2486 | 33% |
| Xe–Xe | 4.361 | 1 | 0.0120 | 0.0466 | 0.0922 | 0.1381 | 0.2070 | 0.2759 | 43% |
| Xe–Xe | 4.366 | 1 | 0.0122 | 0.0474 | 0.0939 | 0.1406 | 0.2108 | 0.2810 | 40% |
| Xe–Xe | 4.366 | 1 | 0.0124 | 0.0482 | 0.0955 | 0.1430 | 0.2144 | 0.2858 | 43% |
| Xe–Xe | 4.375 | 1 | 0.0112 | 0.0424 | 0.0838 | 0.1254 | 0.1880 | 0.2506 | 33% |
| Xe–Xe | 4.378 | 1 | 0.0124 | 0.0484 | 0.0959 | 0.1436 | 0.2152 | 0.2869 | 39% |
| Xe–Xe | 4.381 | 1 | 0.0115 | 0.0438 | 0.0867 | 0.1298 | 0.1945 | 0.2592 | 35% |
| Xe–Xe | 4.385 | 1 | 0.0132 | 0.0523 | 0.1037 | 0.1553 | 0.2328 | 0.3104 | 38% |
| Xe–Xe | 4.385 | 1 | 0.0138 | 0.0553 | 0.1097 | 0.1643 | 0.2463 | 0.3283 | 44% |
| Xe–Xe | 4.387 | 1 | 0.0120 | 0.0467 | 0.0925 | 0.1385 | 0.2076 | 0.2767 | 29% |
| Xe–Xe | 4.389 | 1 | 0.0152 | 0.0622 | 0.1234 | 0.1848 | 0.2771 | 0.3694 | 48% |
| Xe–Xe | 4.390 | 1 | 0.0128 | 0.0505 | 0.1001 | 0.1500 | 0.2248 | 0.2996 | 41% |
| Xe–Xe | 4.392 | 1 | 0.0114 | 0.0436 | 0.0863 | 0.1291 | 0.1935 | 0.2579 | 31% |
| Xe–Xe | 4.410 | 1 | 0.0133 | 0.0527 | 0.1044 | 0.1564 | 0.2344 | 0.3125 | 35% |
| Xe–Xe | 4.418 | 1 | 0.0118 | 0.0453 | 0.0897 | 0.1342 | 0.2012 | 0.2682 | 28% |
| Xe–Xe | 4.424 | 1 | 0.0155 | 0.0638 | 0.1266 | 0.1896 | 0.2843 | 0.3790 | 46% |
| Xe–Xe | 4.434 | 1 | 0.0128 | 0.0504 | 0.0999 | 0.1496 | 0.2243 | 0.2990 | 28% |
| Xe–Xe | 4.440 | 1 | 0.0143 | 0.0577 | 0.1145 | 0.1715 | 0.2570 | 0.3426 | 37% |
| Xe–Xe | 4.468 | 1 | 0.0150 | 0.0614 | 0.1218 | 0.1825 | 0.2735 | 0.3646 | 33% |
| Xe–Xe | 4.470 | 1 | 0.0141 | 0.0566 | 0.1124 | 0.1683 | 0.2523 | 0.3363 | 21% |
| Xe–Xe | 4.471 | 1 | 0.0154 | 0.0632 | 0.1255 | 0.1880 | 0.2819 | 0.3758 | 31% |
| Xe–Xe | 4.500 | 1 | 0.0155 | 0.0638 | 0.1267 | 0.1898 | 0.2845 | 0.3792 | 30% |
| Xe–Xe | 4.506 | 1 | 0.0151 | 0.0619 | 0.1228 | 0.1840 | 0.2758 | 0.3677 | 22% |
| Xe–Xe | 4.519 | 1 | 0.0179 | 0.0755 | 0.1501 | 0.2249 | 0.3372 | 0.4496 | 35% |
| Xe–Xe | 4.550 | 1 | 0.0182 | 0.0769 | 0.1530 | 0.2292 | 0.3436 | 0.4580 | 22% |
| Xe–Xe | 4.555 | 1 | 0.0194 | 0.0832 | 0.1654 | 0.2479 | 0.3717 | 0.4955 | 29% |
| Xe–Xe | 4.582 | 1 | 0.0181 | 0.0764 | 0.1519 | 0.2276 | 0.3412 | 0.4549 | 19% |

Where a shell is narrow, a measurement sees its thermal σ² and the static variance of its lengths added together. By kind, and split at any gap of over 0.2 Å, these are:

| Pair | Contacts in the primitive cell | Mean length (Å) | Static variance (Å²) | Thermal σ² at 20 K (Å²) | At 300 K | Range of lengths (Å) | Range of σ² at 300 K |
| --- | --- | --- | --- | --- | --- | --- | --- |
| O–O | 6 | 1.207 | 0.0000 | 0.0013 | 0.0013 | 1.207 to 1.207 | 0.0013 to 0.0013 |
| Ti–O from 1.81 Å | 48 | 1.886 | 0.0051 | 0.0025 | 0.0033 | 1.814 to 1.958 | 0.0028 to 0.0037 |
| Ti–O from 2.17 Å | 24 | 2.171 | 0.0000 | 0.0042 | 0.0073 | 2.168 to 2.173 | 0.0072 to 0.0074 |
| Xe–O | 58 | 3.826 | 0.0314 | 0.0209 | 0.2055 | 3.580 to 4.312 | 0.0583 to 0.9518 |
| Ti–Xe from 4.32 Å | 32 | 4.769 | 0.0774 | 0.0081 | 0.0820 | 4.321 to 5.181 | 0.0630 to 0.1217 |
| Ti–Xe from 5.40 Å | 8 | 5.477 | 0.0033 | 0.0100 | 0.1098 | 5.401 to 5.546 | 0.0982 to 0.1235 |
| Xe–Xe | 48 | 4.380 | 0.0061 | 0.0125 | 0.1456 | 4.230 to 4.582 | 0.0962 to 0.2479 |

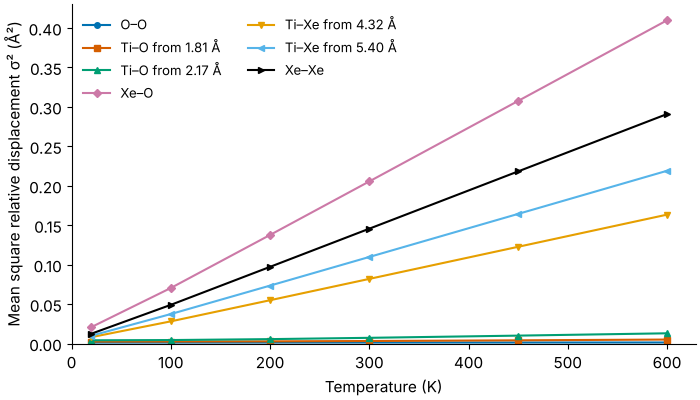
The mean σ² of each kind of near contact in S1. A stiff bond has a small value that rises slowly.

#### Pair distribution

Every pair within 13.5 Å adds a Gaussian of variance σ² at its distance. With ρᵢⱼ(r) the pairs of two elements per Å and per atom, each counted from both of its atoms, ρ the atoms per Å³ and w an element's weight, G(r) = Σ wᵢ·wⱼ·ρᵢⱼ(r)/(⟨w⟩²·r) − 4πr·ρ. Here ρ = 1/23.193. For X-rays w is taken as the atomic number, and for neutrons it is the natural element's scattering length in pymatgen's table. That length is negative for Ti, whose pairs with the other elements give negative peaks. At 300 K, in 1/Å²:

| r (Å) | X-rays | neutrons |
| --- | --- | --- |
| 1.20 | −0.36 | 3.60 |
| 1.30 | −0.69 | −0.53 |
| 1.40 | −0.76 | −0.73 |
| 1.50 | −0.81 | −0.77 |
| 1.60 | −0.86 | −0.82 |
| 1.70 | −0.76 | −1.35 |
| 1.80 | 0.49 | −5.52 |
| 1.90 | 0.15 | −4.64 |
| 2.00 | −0.06 | −4.17 |
| 2.10 | −0.50 | −2.94 |
| 2.20 | −0.47 | −3.20 |
| 2.30 | −0.99 | −1.67 |
| 2.40 | −1.23 | −0.73 |
| 2.50 | −1.12 | 1.92 |
| 2.60 | −0.97 | 4.76 |
| 2.70 | −1.21 | 1.92 |
| 2.80 | −1.14 | 3.28 |
| 2.90 | −0.45 | 7.31 |
| 3.00 | −0.06 | 5.64 |
| 3.10 | −0.91 | 1.06 |
| 3.20 | 0.14 | 0.69 |
| 3.30 | −0.35 | 0.31 |
| 3.40 | −1.01 | −0.58 |
| 3.50 | −0.34 | −2.25 |
| 3.60 | 0.30 | −2.50 |
| 3.70 | 0.84 | 0.34 |
| 3.80 | 0.47 | 1.07 |
| 3.90 | 0.29 | 1.60 |
| 4.00 | 0.85 | 1.00 |
| 4.10 | 1.46 | −1.47 |
| 4.20 | 2.00 | −2.93 |
| 4.30 | 2.45 | −3.85 |
| 4.40 | 1.90 | −1.71 |
| 4.50 | 1.52 | −0.23 |
| 4.60 | 1.65 | −0.77 |
| 4.70 | 2.18 | −0.29 |
| 4.80 | 1.97 | 1.54 |
| 4.90 | 0.28 | 2.67 |
| 5.00 | −0.60 | 2.42 |
| 5.10 | −0.91 | 2.10 |
| 5.20 | −0.89 | 0.86 |
| 5.30 | −0.67 | 0.52 |
| 5.40 | −1.13 | 1.26 |
| 5.50 | −1.52 | 0.54 |
| 5.60 | −1.45 | −1.55 |
| 5.70 | −1.50 | −1.66 |
| 5.80 | −1.22 | −0.08 |
| 5.90 | −0.33 | 1.36 |
| 6.00 | 0.01 | 0.52 |
| 6.10 | −0.18 | −0.16 |
| 6.20 | 0.05 | −1.23 |
| 6.30 | −0.07 | −2.92 |
| 6.40 | −0.37 | −1.54 |
| 6.50 | −0.87 | 0.40 |
| 6.60 | −1.17 | −0.19 |
| 6.70 | −1.21 | −0.91 |
| 6.80 | −0.99 | −1.01 |
| 6.90 | −0.24 | −0.81 |
| 7.00 | 0.99 | −0.56 |
| 7.10 | 1.17 | −0.20 |
| 7.20 | 0.83 | 1.15 |
| 7.30 | 0.90 | 2.14 |
| 7.40 | 1.60 | 2.65 |
| 7.50 | 2.07 | 1.53 |
| 7.60 | 1.44 | −0.83 |
| 7.70 | 1.13 | −1.23 |
| 7.80 | 0.94 | 0.44 |
| 7.90 | 0.78 | 2.22 |
| 8.00 | 0.95 | 2.31 |

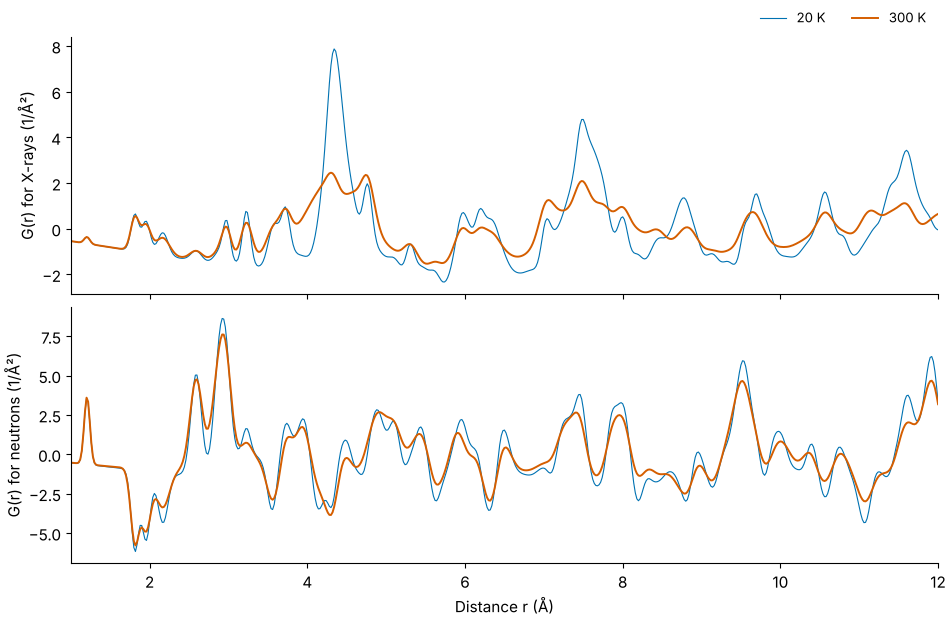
The reduced pair distribution function of S1 at 20 and 300 K, weighted for X-rays and for neutrons. The peaks' widths come from harmonic vibration alone, with no instrument's blur.

#### Kinetic energies and isotopes

An atom's kinetic energy K is half of its share of every mode's energy, and its mean force constant is its mass times its mean square angular frequency. K exceeds the classical 3kT/2 by an amount that, when hot, goes as the force constant over the mass, so among one element's sites the stiffest draws the heavy isotopes most. Modes too soft to count elsewhere are given their classical energy here. For a nominal isotope one unit heavier than the element's mean mass m, whether or not it has one, ln β = (K/kT − 3/2)/(m + 1), to first order in the mass. For the first site below at 300 K that is (57.122/25.852 − 1.5)/(16.00 + 1) = 41.74×10⁻³. Between two phases at equilibrium the difference of their 1000 ln β is the vibrational part of the fractionation, per thousand. In the heaviest elements the nucleus's size matters more.

| Element | Atoms | Nearest neighbour (Å) | K at 20 K (meV) | K at 300 K | K at 600 K | Force constant (N/m) | 1000 ln β at 300 K | At 600 K |
| --- | --- | --- | --- | --- | --- | --- | --- | --- |
| O | 1 | 1.207 | 28.546 | 57.122 | 90.452 | 399 | 41.74 | 14.67 |
| O | 1 | 1.814 | 42.018 | 55.487 | 86.833 | 245 | 38.02 | 10.56 |
| O | 1 | 1.957 | 44.144 | 55.576 | 86.735 | 241 | 38.22 | 10.44 |
| O | 1 | 1.956 | 44.240 | 55.634 | 86.768 | 242 | 38.36 | 10.48 |
| O | 1 | 1.207 | 28.793 | 57.165 | 90.481 | 400 | 41.84 | 14.71 |
| O | 1 | 1.815 | 41.946 | 55.440 | 86.805 | 245 | 37.91 | 10.52 |
| O | 1 | 1.207 | 28.950 | 57.170 | 90.482 | 400 | 41.85 | 14.71 |
| O | 1 | 1.815 | 41.933 | 55.429 | 86.798 | 244 | 37.89 | 10.51 |
| O | 1 | 1.957 | 44.247 | 55.638 | 86.770 | 242 | 38.36 | 10.48 |
| O | 1 | 1.957 | 44.169 | 55.593 | 86.745 | 241 | 38.26 | 10.45 |
| O | 1 | 1.207 | 28.662 | 57.135 | 90.459 | 399 | 41.77 | 14.68 |
| O | 1 | 1.814 | 41.953 | 55.447 | 86.810 | 245 | 37.93 | 10.53 |
| O | 1 | 1.207 | 29.082 | 57.183 | 90.489 | 400 | 41.88 | 14.71 |
| O | 1 | 1.815 | 41.936 | 55.435 | 86.802 | 244 | 37.90 | 10.52 |
| O | 1 | 1.957 | 44.133 | 55.568 | 86.731 | 241 | 38.21 | 10.44 |
| O | 1 | 1.957 | 44.171 | 55.592 | 86.744 | 241 | 38.26 | 10.45 |
| O | 1 | 1.207 | 28.968 | 57.177 | 90.488 | 400 | 41.87 | 14.71 |
| O | 1 | 1.814 | 41.978 | 55.465 | 86.820 | 245 | 37.97 | 10.54 |
| O | 1 | 1.207 | 29.047 | 57.188 | 90.491 | 400 | 41.89 | 14.72 |
| O | 1 | 1.814 | 42.007 | 55.479 | 86.828 | 245 | 38.00 | 10.55 |
| O | 1 | 1.957 | 44.140 | 55.572 | 86.733 | 241 | 38.22 | 10.44 |
| O | 1 | 1.957 | 44.130 | 55.566 | 86.729 | 241 | 38.20 | 10.44 |
| O | 1 | 1.207 | 28.825 | 57.153 | 90.473 | 399 | 41.81 | 14.70 |
| O | 1 | 1.815 | 41.946 | 55.441 | 86.805 | 245 | 37.92 | 10.52 |
| O | 1 | 1.207 | 28.701 | 57.156 | 90.478 | 400 | 41.82 | 14.70 |
| O | 1 | 1.815 | 41.925 | 55.426 | 86.797 | 244 | 37.88 | 10.51 |
| O | 1 | 1.957 | 44.118 | 55.559 | 86.725 | 241 | 38.18 | 10.43 |
| O | 1 | 1.957 | 44.161 | 55.583 | 86.739 | 241 | 38.24 | 10.45 |
| O | 1 | 1.207 | 29.078 | 57.196 | 90.495 | 400 | 41.91 | 14.72 |
| O | 1 | 1.814 | 41.979 | 55.463 | 86.818 | 245 | 37.97 | 10.54 |
| O | 1 | 1.207 | 29.488 | 57.239 | 90.518 | 401 | 42.01 | 14.75 |
| O | 1 | 1.815 | 41.955 | 55.447 | 86.809 | 245 | 37.93 | 10.53 |
| O | 1 | 1.957 | 44.204 | 55.611 | 86.755 | 242 | 38.30 | 10.47 |
| O | 1 | 1.957 | 44.114 | 55.555 | 86.723 | 241 | 38.18 | 10.43 |
| O | 1 | 1.207 | 29.416 | 57.232 | 90.515 | 401 | 41.99 | 14.74 |
| O | 1 | 1.814 | 41.993 | 55.474 | 86.826 | 245 | 37.99 | 10.55 |
| Ti | 1 | 1.815 | 30.879 | 48.653 | 82.915 | 420 | 7.82 | 2.12 |
| Ti | 1 | 1.814 | 30.887 | 48.656 | 82.916 | 420 | 7.82 | 2.12 |
| Ti | 1 | 1.814 | 30.890 | 48.659 | 82.918 | 420 | 7.82 | 2.12 |
| Ti | 1 | 1.814 | 30.868 | 48.646 | 82.910 | 420 | 7.81 | 2.12 |
| Ti | 1 | 1.814 | 30.883 | 48.655 | 82.916 | 420 | 7.82 | 2.12 |
| Ti | 1 | 1.815 | 30.880 | 48.653 | 82.915 | 420 | 7.82 | 2.12 |
| Ti | 1 | 1.814 | 30.884 | 48.657 | 82.917 | 420 | 7.82 | 2.12 |
| Ti | 1 | 1.814 | 30.885 | 48.655 | 82.916 | 420 | 7.82 | 2.12 |
| Ti | 1 | 1.814 | 30.893 | 48.661 | 82.919 | 420 | 7.82 | 2.12 |
| Ti | 1 | 1.814 | 30.870 | 48.647 | 82.911 | 420 | 7.81 | 2.12 |
| Ti | 1 | 1.814 | 30.890 | 48.660 | 82.919 | 420 | 7.82 | 2.12 |
| Ti | 1 | 1.815 | 30.881 | 48.654 | 82.915 | 420 | 7.82 | 2.12 |
| Xe | 1 | 3.668 | 3.548 | 38.850 | 77.592 | 8 | 0.02 | 0.01 |
| Xe | 1 | 3.705 | 3.314 | 38.831 | 77.583 | 6 | 0.02 | 0.00 |
| Xe | 1 | 3.682 | 3.490 | 38.844 | 77.589 | 7 | 0.02 | 0.00 |
| Xe | 1 | 3.626 | 3.444 | 38.842 | 77.588 | 7 | 0.02 | 0.00 |
| Xe | 1 | 3.580 | 3.592 | 38.853 | 77.593 | 8 | 0.02 | 0.01 |
| Xe | 1 | 3.615 | 3.617 | 38.856 | 77.595 | 8 | 0.02 | 0.01 |
| Xe | 1 | 3.607 | 3.546 | 38.849 | 77.591 | 7 | 0.02 | 0.01 |
| Xe | 1 | 3.669 | 3.456 | 38.842 | 77.588 | 7 | 0.02 | 0.00 |
| Xe | 1 | 3.641 | 3.533 | 38.848 | 77.591 | 7 | 0.02 | 0.01 |
| Xe | 1 | 3.716 | 3.447 | 38.842 | 77.588 | 7 | 0.02 | 0.00 |
| Xe | 1 | 3.809 | 3.245 | 38.825 | 77.580 | 5 | 0.01 | 0.00 |
| Xe | 1 | 3.723 | 3.421 | 38.840 | 77.587 | 6 | 0.02 | 0.00 |

### Limits

As a test, six supercells were drawn from the harmonic phonons' own distribution of displacements, with zero-point motion. This is the rms force that the harmonic constants miss in them, as a share of the whole, at the first of 100, 300 and 600 K where it passes 40%. The test's supercell is smaller than the phonons', and has harmonic constants of its own. A large share need not shift an element's mean frequency much.

| T (K) | All atoms of S1 | O | Ti | Xe |
| --- | --- | --- | --- | --- |
| 100 | 87% | 91% | 18% | 48% |

The motion is harmonic, so the peaks are symmetric. These values have no error bar of their own. For these phonons DFT's structure of S1 was relaxed afresh in the learned potential, which changed it by 1.6% in volume and up to 0.34 Å in an atom's place. The phonons are those of the result, which can differ from the search's structure too. With the force constants interpolated between the supercell's own wave vectors, S1 has imaginary modes down to 0.38i THz, which are left out of any sum that meets them. At q = (0, 1/2, 0) in the conventional cell's reciprocal axes, interpolation gives 0.38i THz, and a supercell that holds that wave vector gives 0.38i THz. So the structure may distort when cold, and values that hang on the lowest modes are unsure. The potential has no spins, so magnetic order, its heat capacity and its coupling to the lattice are left out. In S1 87% of the rms force at 100 K isn't harmonic, so its values at that temperature and above are rough. No separate long-range electric term is added to the phonons, so the splitting of longitudinal from transverse optical modes is missing at Γ and rough near it. The Xe–O shell has no clear end, as the next distance after 4.312 Å is 4.432 Å. A shell ends at the widest gap in its distances that begins within 1.35 times the shortest. For loose contacts a small change of structure can move that end far, so their counts and means can't be compared between polymorphs. The Xe–O contacts stop at 4.312 Å, and the next is at 4.432 Å. The Ti–Xe contacts stop at 5.546 Å, and the next is at 5.943 Å. The Xe–Xe contacts stop at 4.582 Å, and the next is at 5.986 Å.

## Optical properties of TiXeO3 in polymorph S1

It is one ordered structure, in space group P1.

#### Set-up

The cell has 60 atoms, and these vectors in Å, which fix the axes x, y and z and all fractional coordinates: a₁ = (7.4200, 0.0004, 0.0108); a₂ = (0.0024, 8.9694, 0.0094); a₃ = (2.4070, 1.1836, 20.5915). The ground state is that of r²SCAN+rVV10 in VASP, at 600 eV on a 3×2×1 mesh, with 456 valence electrons. No Hubbard U is added. The spins are in the lowest collinear order that was found for a cell of 60 atoms, with opposed sublattices.

```
       N       E                     dE             d eps       ncg     rms          rms(c)
DAV:   1     0.882620435487E+04    0.88262E+04   -0.20938E+05  4995   0.173E+03
DAV:   2     0.132815161495E+04   -0.74981E+04   -0.71203E+04  7875   0.102E+03
DAV:   3    -0.741553554100E+03   -0.20697E+04   -0.19906E+04  9120   0.627E+02
DAV:   4    -0.104279113514E+04   -0.30124E+03   -0.29254E+03  9105   0.221E+02
DAV:   5    -0.107849903576E+04   -0.35708E+02   -0.34757E+02  8730   0.815E+01
DAV:   6    -0.108437619945E+04   -0.58772E+01   -0.57225E+01  8760   0.272E+01    0.613E+01
DAV:   7    -0.813174789787E+03    0.27120E+03   -0.94616E+01  8235   0.590E+01    0.374E+01
DAV:   8    -0.799093510941E+03    0.14081E+02   -0.39179E+02  8700   0.787E+01    0.420E+01
DAV:   9    -0.788006743209E+03    0.11087E+02   -0.10998E+02  8580   0.808E+01    0.133E+01
DAV:  10    -0.793743288453E+03   -0.57365E+01   -0.40251E+01  8685   0.242E+01    0.176E+01
DAV:  11    -0.786715170926E+03    0.70281E+01   -0.14674E+01  8715   0.224E+01    0.544E+00
DAV:  12    -0.786596323475E+03    0.11885E+00   -0.45467E+00  8925   0.930E+00    0.201E+00
DAV:  13    -0.786694511031E+03   -0.98188E-01   -0.69646E-01  8700   0.333E+00    0.156E+00
DAV:  14    -0.786678945610E+03    0.15565E-01   -0.70972E-02  8940   0.149E+00    0.972E-01
DAV:  15    -0.786662038454E+03    0.16907E-01   -0.50792E-02  8505   0.121E+00    0.327E-01
DAV:  16    -0.786667016097E+03   -0.49776E-02   -0.26990E-02  8625   0.970E-01    0.665E-01
DAV:  17    -0.786656581694E+03    0.10434E-01   -0.16099E-02  8955   0.872E-01    0.162E-01
DAV:  18    -0.786654011876E+03    0.25698E-02   -0.58349E-03  8610   0.308E-01    0.126E-01
DAV:  19    -0.786653311402E+03    0.70047E-03   -0.51037E-03  8550   0.347E-01    0.176E-01
DAV:  20    -0.786652759451E+03    0.55195E-03   -0.12199E-03  7995   0.159E-01    0.151E-01
DAV:  21    -0.786652081191E+03    0.67826E-03   -0.10407E-03  7785   0.154E-01    0.592E-02
DAV:  22    -0.786651967588E+03    0.11360E-03   -0.60999E-04  7800   0.936E-02    0.240E-02
DAV:  23    -0.786651870964E+03    0.96624E-04   -0.57828E-05  4995   0.520E-02    0.172E-02
DAV:  24    -0.786651797533E+03    0.73431E-04   -0.24324E-04  7155   0.728E-02    0.248E-02
DAV:  25    -0.786651773047E+03    0.24485E-04   -0.87529E-05  4815   0.520E-02    0.145E-02
DAV:  26    -0.786651746445E+03    0.26603E-04   -0.35574E-05  4590   0.327E-02    0.925E-03
DAV:  27    -0.786651737388E+03    0.90566E-05   -0.46519E-05  4560   0.366E-02
   1 F= -.78665174E+03 E0= -.78665174E+03  d E =-.118074E-43  mag=    -0.0000
```

Its density was then held while many empty bands were found on other meshes. ε₂ is the sum of the squared dipoles of all the vertical transitions at each energy, broadened by Gaussians of 0.1 eV, since tetrahedra need too much memory in so large a cell. This treats electrons and holes as independent, so it has no excitons, no local fields and no transitions that need a phonon. These are the optical run's main settings.

```
ENCUT = 600
NBANDS = 604
ISMEAR = 0
SIGMA = 0.1
ISPIN = 2
METAGGA = R2SCAN
LUSE_VDW = True
BPARAM = 11.95
CPARAM = 0.0093
ICHARG = 11
LOPTICS = True
OMEGAMAX = 120
NEDOS = 12001
CSHIFT = 1e-06
```

#### Convergence

On the 2×2×1 mesh VASP's real part begins with the static tensor:

```
  frequency dependent      REAL DIELECTRIC FUNCTION (independent particle, no local field effects) density-density
     E(ev)        X           Y           Z
    0.000000    3.108877    3.567234    2.908832
```

On the 3×3×1 mesh VASP's real part begins with the static tensor:

```
  frequency dependent      REAL DIELECTRIC FUNCTION (independent particle, no local field effects) density-density
     E(ev)        X           Y           Z
    0.000000    3.089847    3.563639    2.909611
```

| Mesh | Distinct points | Bands | Complete to (eV) | Least direct gap (eV) | ε₁(0) along x | Along y | Along z | Mean |
| --- | --- | --- | --- | --- | --- | --- | --- | --- |
| 2×2×1 | 4 | 660 | 25.97 | 2.310 | 3.109 | 3.567 | 2.909 | 3.195 |
| 3×3×1 | 5 | 660 | 25.99 | 2.310 | 3.090 | 3.563 | 2.909 | 3.187 |

A run is complete up to its top band's lowest level, measured from the valence top. VASP rounds the number of bands up to suit its processors, so two meshes can have unlike numbers. The finer mesh is the one used from here on. As a check, the static limit was also summed directly from the dipoles at the mesh's points, as ε = 1 + (8π e²/V) Σ w r²/ΔE, where r² is the squared dipole as a mean over x, y and z, with e² = 14.400 eV Å, V = 1370.12 Å³ and w each point's weight with its spins. That gives 3.187, against 3.188 from VASP. Up to 23 eV, where both runs are complete, this sum is 3.119 on the coarser mesh and 3.112 on the finer. The table shows how this sum and the oscillator strengths build up with the transitions' energy.

| Up to (eV) | ε₁(0) so far | Electrons' worth of strength |
| --- | --- | --- |
| 3 | 1.000 | 0.00 |
| 4 | 1.038 | 0.52 |
| 5 | 1.284 | 5.65 |
| 6 | 1.612 | 15.29 |
| 7 | 1.749 | 21.07 |
| 8 | 1.947 | 32.34 |
| 9 | 2.170 | 48.28 |
| 10 | 2.397 | 68.71 |
| 12 | 2.704 | 104.98 |
| 14 | 2.848 | 128.64 |
| 16 | 2.938 | 148.86 |
| 18 | 3.005 | 167.81 |
| 20 | 3.057 | 186.54 |
| 22 | 3.096 | 203.65 |
| 24 | 3.123 | 217.54 |
| 26 | 3.141 | 228.75 |
| 28 | 3.153 | 237.20 |
| 30 | 3.157 | 241.15 |
| all | 3.187 | 286.21 |

A complete set of bands would give about the cell's 456 electrons, so 170 are missing, all in transitions above 25.99 eV. One electron's strength at the energy ΔE adds (4π e² ħ²/mV)/ΔE² = 1.01 eV²/ΔE² to the static permittivity. So the permittivity here is too low, by at most 170 × 1.01/25.99² = 0.25, and by less as far as those transitions lie higher.

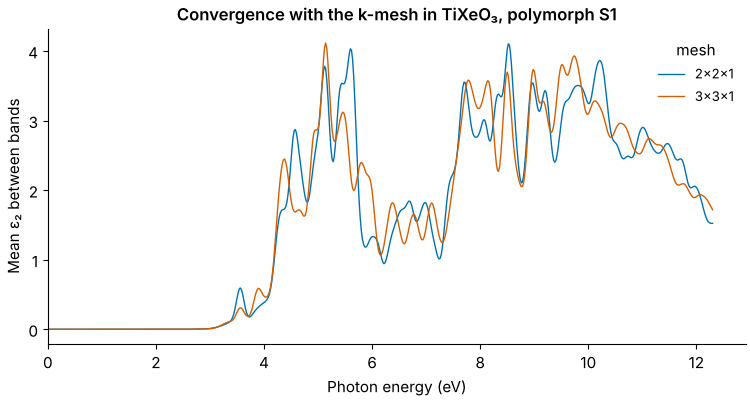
The mean ε₂ of transitions between bands on each k-mesh, as calculated, with no shift and no further smoothing.

#### The gap

The band edges were sought on the finer mesh and in a further run at the held density, at Γ and at the band edges' own points. These are VASP's levels in eV round the gap, where the edges and the least direct gap lie.

```
 spin component 1
 k-point     1 :       0.0000    0.0000    0.0000
  band No.  band energies     occupation
    227      -1.2398      1.00000
    228      -1.1590      1.00000
    229       1.1508      0.00000
    230       1.3570      0.00000
```

So r²SCAN+rVV10 has the valence top at Γ, spin 1 and the conduction bottom at Γ, spin 1, and its gap is 1.1508 − (-1.1590) = 2.310 eV. The least direct gap is 2.310 eV, at Γ, spin 1.

A semilocal functional tends to make gaps too narrow, so the levels were calculated again in the hybrid HSE06. A gap needs fewer k-points than a spectrum does. It was run at 500 eV on a 2×2×1 mesh, with the band edges' own points added at no weight where the mesh lacks them. r²SCAN was run first with the same settings and no rVV10, to give the starting orbitals and a gap to compare with.

```
 spin component 1
 k-point     1 :       0.0000    0.0000    0.0000
  band No.  band energies     occupation
    227      -1.2460      1.00000
    228      -1.1664      1.00000
    229       1.1570      0.00000
    230       1.3667      0.00000
 k-point     2 :       0.5000    0.0000    0.0000
  band No.  band energies     occupation
    227      -1.2336      1.00000
    228      -1.1700      1.00000
    229       1.5191      0.00000
    230       1.5213      0.00000
 k-point     3 :       0.0000    0.5000    0.0000
  band No.  band energies     occupation
    227      -1.2201      1.00000
    228      -1.1903      1.00000
    229       1.1631      0.00000
    230       1.1636      0.00000
 k-point     4 :       0.5000    0.5000    0.0000
  band No.  band energies     occupation
    227      -1.2175      1.00000
    228      -1.1903      1.00000
    229       1.5325      0.00000
    230       1.5332      0.00000
 k-point     5 :       0.3333    0.0000    0.0000
  band No.  band energies     occupation
    227      -1.2368      1.00000
    228      -1.1694      1.00000
    229       1.4166      0.00000
    230       1.4168      0.00000
 spin component 2
 k-point     1 :       0.0000    0.0000    0.0000
  band No.  band energies     occupation
    227      -1.2208      1.00000
    228      -1.2127      1.00000
    229       1.1570      0.00000
    230       1.3666      0.00000
 k-point     2 :       0.5000    0.0000    0.0000
  band No.  band energies     occupation
    227      -1.2218      1.00000
    228      -1.2079      1.00000
    229       1.5192      0.00000
    230       1.5212      0.00000
 k-point     3 :       0.0000    0.5000    0.0000
  band No.  band energies     occupation
    227      -1.2294      1.00000
    228      -1.2058      1.00000
    229       1.1631      0.00000
    230       1.1636      0.00000
 k-point     4 :       0.5000    0.5000    0.0000
  band No.  band energies     occupation
    227      -1.2263      1.00000
    228      -1.2005      1.00000
    229       1.5325      0.00000
    230       1.5332      0.00000
 k-point     5 :       0.3333    0.0000    0.0000
  band No.  band energies     occupation
    227      -1.2215      1.00000
    228      -1.2093      1.00000
    229       1.4165      0.00000
    230       1.4169      0.00000
```

Its gap is 1.1570 − (-1.1664) = 2.323 eV, and its least direct gap among these few points 2.323 eV. The hybrid then took these settings and cycles.

```
ENCUT = 500
NBANDS = 300
ISPIN = 2
GGA = PE
LHFCALC = True
HFSCREEN = 0.20787
PRECFOCK = Fast
```

```
       N       E                     dE             d eps       ncg     rms          rms(c)
DAV:   1    -0.508167711988E+03   -0.50817E+03   -0.11021E+01  8340   0.195E+01    0.721E+00
DAV:   2    -0.508042560318E+03    0.12515E+00   -0.91290E-01 10680   0.489E+00    0.561E+00
DAV:   3    -0.507967922444E+03    0.74638E-01   -0.28201E-01 11340   0.283E+00    0.425E+00
DAV:   4    -0.507962000252E+03    0.59222E-02   -0.45115E-02 12000   0.107E+00    0.321E+00
DAV:   5    -0.507948066025E+03    0.13934E-01   -0.17498E-02  9990   0.512E-01    0.235E+00
DAV:   6    -0.507944562097E+03    0.35039E-02   -0.11843E-02  9900   0.331E-01    0.172E+00
DAV:   7    -0.507943053697E+03    0.15084E-02   -0.84534E-04  5370   0.200E-01    0.128E+00
DAV:   8    -0.507942120012E+03    0.93368E-03   -0.11051E-03  5190   0.176E-01    0.956E-01
DAV:   9    -0.507941696485E+03    0.42353E-03   -0.72856E-04  4260   0.216E-01
   1 F= -.50794170E+03 E0= -.50794170E+03  d E =-.130952E-36  mag=     0.0000
```

These are its levels at every point that was run.

```
 spin component 1
 k-point     1 :       0.0000    0.0000    0.0000
  band No.  band energies     occupation
    227      -2.1282      1.00000
    228      -2.1100      1.00000
    229       1.6844      0.00000
    230       1.9144      0.00000
 k-point     2 :       0.5000    0.0000    0.0000
  band No.  band energies     occupation
    227      -2.2485      1.00000
    228      -2.2092      1.00000
    229       2.1051      0.00000
    230       2.1072      0.00000
 k-point     3 :       0.0000    0.5000    0.0000
  band No.  band energies     occupation
    227      -2.2172      1.00000
    228      -2.2114      1.00000
    229       1.6964      0.00000
    230       1.6972      0.00000
 k-point     4 :       0.5000    0.5000    0.0000
  band No.  band energies     occupation
    227      -2.2502      1.00000
    228      -2.2259      1.00000
    229       2.0836      0.00000
    230       2.0840      0.00000
 k-point     5 :       0.3333    0.0000    0.0000
  band No.  band energies     occupation
    227      -2.2433      1.00000
    228      -2.1983      1.00000
    229       1.9672      0.00000
    230       1.9678      0.00000
 spin component 2
 k-point     1 :       0.0000    0.0000    0.0000
  band No.  band energies     occupation
    227      -2.1397      1.00000
    228      -2.1090      1.00000
    229       1.6843      0.00000
    230       1.9144      0.00000
 k-point     2 :       0.5000    0.0000    0.0000
  band No.  band energies     occupation
    227      -2.2592      1.00000
    228      -2.2243      1.00000
    229       2.1051      0.00000
    230       2.1072      0.00000
 k-point     3 :       0.0000    0.5000    0.0000
  band No.  band energies     occupation
    227      -2.2268      1.00000
    228      -2.2144      1.00000
    229       1.6964      0.00000
    230       1.6972      0.00000
 k-point     4 :       0.5000    0.5000    0.0000
  band No.  band energies     occupation
    227      -2.2625      1.00000
    228      -2.2169      1.00000
    229       2.0836      0.00000
    230       2.0840      0.00000
 k-point     5 :       0.3333    0.0000    0.0000
  band No.  band energies     occupation
    227      -2.2548      1.00000
    228      -2.2206      1.00000
    229       1.9672      0.00000
    230       1.9678      0.00000
```

The valence top lies at Γ in spin 2 and the conduction bottom at Γ in spin 2, so the gap is 1.6843 − (-2.1090) = 3.793 eV. Among these points the least direct gap is 3.793 eV, at Γ. At the same settings the hybrid thus changes the gap by +1.470 eV. Those settings, with no rVV10, a lower cutoff and fewer points, take the gap from r²SCAN+rVV10's 2.310 to 2.323 eV, which no error bar here covers. Against the gap of the spectrum's own bands, HSE06's lies 3.7933 − 2.3098 = 1.4835 eV higher. Moving all their empty levels up by that puts their least direct gap at 2.310 + 1.483 = 3.79 eV.

These are the gaps within each spin, from the levels of those two runs.

| Spin | r²SCAN (eV) | HSE06 (eV) | Change |
| --- | --- | --- | --- |
| 1 | 2.323 | 3.794 | +1.471 |
| 2 | 2.357 | 3.793 | +1.436 |

For an error bar both were run again on a 2×1×1 mesh. First r²SCAN, then HSE06:

```
 spin component 1
 k-point     1 :       0.0000    0.0000    0.0000
  band No.  band energies     occupation
    227      -1.2499      1.00000
    228      -1.1702      1.00000
    229       1.1795      0.00000
    230       1.3836      0.00000
```

```
 spin component 2
 k-point     1 :       0.0000    0.0000    0.0000
  band No.  band energies     occupation
    227      -2.1320      1.00000
    228      -2.1002      1.00000
    229       1.7084      0.00000
    230       1.9351      0.00000
 spin component 1
 k-point     1 :       0.0000    0.0000    0.0000
  band No.  band energies     occupation
    227      -2.1220      1.00000
    228      -2.1014      1.00000
    229       1.7084      0.00000
    230       1.9352      0.00000
```

Here the gaps are 1.1795 − (-1.1702) = 2.350 eV and 1.7084 − (-2.1002) = 3.809 eV, so the hybrid's change is +1.459 eV. HSE06's gaps on the two meshes differ by |3.7933 − 3.8086| = 0.0153 eV.

Spin–orbit coupling was left out, since no p, d or f shell of arsenic or a heavier element makes up 5% of either band edge.

#### Which transitions are allowed

A transition's oscillator strength along an axis is f = ΔE |r|² / (ħ²/2m), with r the dipole between its two states, read from VASP's file WAVEDER. It is added up over degenerate levels, for one spin. ħ²/2m is 3.810 eV Å². Here and below, physical constants are CODATA's. V1 is the highest filled band and C1 the lowest empty one. Here a transition counts as allowed if f reaches 0.05 along some axis, as forbidden if it stays under 0.001, and as weak in between. These are the lowest at the points of the further run, among those from at most the 11 highest filled bands to at most the 7 lowest empty ones, with r²SCAN+rVV10's own energies.

At Γ:

| ΔE (eV) | Spin | From | To | r² along x, y, z (Å²) | f along x | f along y | f along z | Kind |
| --- | --- | --- | --- | --- | --- | --- | --- | --- |
| 2.310 | 1 | V1 (O p 95%) | C1 (Ti d 98%) | 0.0000, 0.0000, 0.0000 | 0.0000 | 0.0000 | 0.0000 | forbidden |
| 2.357 | 2 | V1 (O p 95%) | C1 (Ti d 98%) | 0.0000, 0.0000, 0.0000 | 0.0000 | 0.0000 | 0.0000 | forbidden |
| 2.365 | 2 | V2 (O p 95%) | C1 (Ti d 98%) | 0.0000, 0.0000, 0.0000 | 0.0000 | 0.0000 | 0.0000 | forbidden |
| 2.390 | 2 | V3 (O p 95%) | C1 (Ti d 98%) | 0.0000, 0.0000, 0.0000 | 0.0000 | 0.0000 | 0.0000 | forbidden |
| 2.391 | 1 | V2 (O p 96%) | C1 (Ti d 98%) | 0.0000, 0.0000, 0.0000 | 0.0000 | 0.0000 | 0.0000 | forbidden |
| 2.400 | 1 | V3 (O p 95%) | C1 (Ti d 98%) | 0.0000, 0.0000, 0.0000 | 0.0000 | 0.0000 | 0.0000 | forbidden |
| 2.427 | 1 | V4 (O p 93%) | C1 (Ti d 98%) | 0.0000, 0.0000, 0.0000 | 0.0000 | 0.0000 | 0.0000 | forbidden |
| 2.444 | 1 | V5 (O p 95%) | C1 (Ti d 98%) | 0.0000, 0.0000, 0.0000 | 0.0000 | 0.0000 | 0.0000 | forbidden |
| 2.450 | 2 | V4 (O p 95%) | C1 (Ti d 98%) | 0.0000, 0.0000, 0.0000 | 0.0000 | 0.0000 | 0.0000 | forbidden |
| 2.455 | 1 | V6 (O p 96%) | C1 (Ti d 98%) | 0.0000, 0.0000, 0.0000 | 0.0000 | 0.0000 | 0.0000 | forbidden |
| 2.480 | 2 | V5 (O p 96%) | C1 (Ti d 98%) | 0.0000, 0.0000, 0.0000 | 0.0000 | 0.0000 | 0.0000 | forbidden |
| 2.517 | 1 | V1 (O p 95%) | C2+3+4+5 (Ti d 91%) | 0.0000, 0.0001, 0.0004 | 0.0000 | 0.0000 | 0.0003 | forbidden |

At (0.333, 0, 0):

| ΔE (eV) | Spin | From | To | r² along x, y, z (Å²) | f along x | f along y | f along z | Kind |
| --- | --- | --- | --- | --- | --- | --- | --- | --- |
| 2.570 | 1 | V1 (O p 96%) | C1+2 (Ti d 95%) | 0.0000, 0.0000, 0.0002 | 0.0000 | 0.0000 | 0.0001 | forbidden |
| 2.581 | 1 | V1 (O p 96%) | C3+4 (Ti d 90%) | 0.0000, 0.0000, 0.0001 | 0.0000 | 0.0000 | 0.0001 | forbidden |
| 2.611 | 2 | V1 (O p 96%) | C1+2 (Ti d 95%) | 0.0000, 0.0000, 0.0001 | 0.0000 | 0.0000 | 0.0000 | forbidden |
| 2.622 | 2 | V1 (O p 96%) | C3+4 (Ti d 90%) | 0.0000, 0.0000, 0.0000 | 0.0000 | 0.0000 | 0.0000 | forbidden |
| 2.624 | 2 | V2 (O p 95%) | C1+2 (Ti d 95%) | 0.0000, 0.0000, 0.0003 | 0.0000 | 0.0000 | 0.0002 | forbidden |
| 2.635 | 2 | V2 (O p 95%) | C3+4 (Ti d 90%) | 0.0000, 0.0000, 0.0004 | 0.0000 | 0.0000 | 0.0003 | forbidden |
| 2.639 | 1 | V2 (O p 96%) | C1+2 (Ti d 95%) | 0.0000, 0.0000, 0.0001 | 0.0000 | 0.0000 | 0.0001 | forbidden |
| 2.645 | 2 | V3 (O p 95%) | C1+2 (Ti d 95%) | 0.0000, 0.0000, 0.0001 | 0.0000 | 0.0000 | 0.0001 | forbidden |
| 2.650 | 1 | V2 (O p 96%) | C3+4 (Ti d 90%) | 0.0000, 0.0000, 0.0001 | 0.0000 | 0.0000 | 0.0001 | forbidden |
| 2.656 | 1 | V3 (O p 95%) | C1+2 (Ti d 95%) | 0.0000, 0.0000, 0.0001 | 0.0000 | 0.0000 | 0.0001 | forbidden |
| 2.657 | 2 | V3 (O p 95%) | C3+4 (Ti d 90%) | 0.0000, 0.0000, 0.0001 | 0.0000 | 0.0000 | 0.0001 | forbidden |
| 2.667 | 1 | V3 (O p 95%) | C3+4 (Ti d 90%) | 0.0000, 0.0000, 0.0000 | 0.0000 | 0.0000 | 0.0000 | forbidden |

The lowest transition, at Γ, goes from O p 95% to Ti d 98%. It is forbidden. None of the transitions listed is allowed.

#### The spectrum

These are rows of VASP's imaginary part, every 0.1 eV and then every 0.5, on the 3×3×1 mesh, from just under the gap, before any shift.

```
  frequency dependent IMAGINARY DIELECTRIC FUNCTION (independent particle, no local field effects) density-density
     E(ev)      X         Y         Z
    2.100000    0.000000    0.000000    0.000001
    2.200000    0.000004    0.000007    0.000035
    2.300000    0.000052    0.000057    0.000400
    2.400000    0.000172    0.000124    0.001090
    2.500000    0.000349    0.000224    0.001968
    2.600000    0.000425    0.000593    0.003217
    2.700000    0.000324    0.001640    0.003245
    2.800000    0.000548    0.005001    0.002890
    2.900000    0.001367    0.009149    0.004615
    3.000000    0.003273    0.008660    0.010794
    3.100000    0.019416    0.016342    0.029685
    3.200000    0.074388    0.046102    0.041543
    3.300000    0.142942    0.085836    0.049104
    3.400000    0.203854    0.114642    0.057571
    3.500000    0.581955    0.113152    0.068444
    3.600000    0.586887    0.146465    0.092735
    3.700000    0.173045    0.244968    0.120189
    3.800000    0.517422    0.335878    0.163067
    3.900000    1.051062    0.462561    0.272224
    4.000000    0.474349    0.578849    0.419017
    4.100000    0.386834    0.694914    0.532624
    4.200000    1.366589    1.531512    0.629088
    4.300000    2.581697    3.248044    0.693832
    4.400000    2.880741    3.637011    0.711208
    4.500000    1.890408    2.872422    0.768210
    4.600000    1.552293    2.749561    0.753675
    4.700000    1.198145    3.129651    0.760351
    4.800000    1.076255    3.267247    1.080435
    4.900000    1.609370    4.761541    1.625141
    5.000000    1.244520    6.070066    1.467402
    5.100000    1.145927    9.047755    1.573426
    5.200000    1.319134    7.724576    1.541428
    5.300000    1.514622    5.285022    1.222196
    5.400000    1.953716    5.905951    1.103864
    5.500000    2.761026    5.378980    1.063994
    5.600000    3.154426    2.602732    1.072253
    5.700000    3.446716    1.874938    0.955203
    5.800000    3.016815    2.841724    1.287643
    5.900000    2.226371    2.985141    1.421548
    6.000000    1.852699    2.823925    1.255944
    6.100000    1.057717    1.689110    0.950733
    6.200000    1.004784    1.522352    0.945021
    6.300000    1.952556    1.706860    1.145481
    6.400000    2.402077    1.297351    1.598894
    6.500000    1.466600    1.436857    1.542275
    6.600000    0.960379    1.221124    1.551239
    6.700000    1.116435    1.868819    1.691088
    6.800000    1.217508    1.941523    1.596324
    6.900000    1.004769    1.688463    1.231185
    7.000000    1.554979    2.115614    0.708174
    7.100000    2.404781    1.982934    1.041504
    7.200000    1.896529    1.118153    1.514814
    7.300000    1.569591    0.680372    1.493169
    7.400000    2.045333    0.780863    1.816623
    7.500000    2.660836    1.478796    2.120680
    7.600000    2.957923    1.850121    3.174846
    7.700000    2.753576    2.433339    4.790436
    7.800000    3.300860    3.059765    4.373376
    7.900000    3.571676    2.839053    3.394912
    8.000000    2.793346    3.360665    3.349315
    8.100000    2.087982    4.088913    4.226478
    8.200000    1.903303    4.051992    4.097405
    8.300000    2.184469    2.391280    2.601635
    8.400000    2.895987    2.803555    2.451680
    8.500000    3.163538    4.550744    3.436021
    8.600000    2.067676    3.588203    2.812764
    8.700000    1.763314    2.890241    1.930091
    8.800000    1.819800    2.926127    1.551878
    8.900000    2.938253    4.100056    2.281877
    9.000000    4.203445    3.977988    2.886168
    9.100000    3.257443    3.150998    3.284980
    9.200000    2.730576    2.959966    3.936993
    9.300000    2.713234    2.499801    3.355001
    9.400000    3.227888    3.087411    3.213751
    9.500000    3.525538    4.411224    3.409940
    9.600000    3.306465    4.531933    3.165735
    9.700000    4.118837    4.764797    2.751668
    9.800000    3.943301    4.491774    2.975875
    9.900000    3.451523    3.261088    3.297388
   10.000000    3.513745    2.346846    3.429687
   10.100000    3.299115    2.403879    4.126483
   10.200000    2.872749    2.415344    4.392232
   10.300000    3.020161    2.217072    3.808749
   10.400000    2.796836    2.011680    3.465649
   10.500000    2.805501    2.180229    3.574875
   10.600000    3.216865    2.565046    3.130562
   10.700000    3.054708    2.739476    2.895701
   10.800000    2.573645    2.501933    2.943497
   10.900000    2.391178    2.350182    2.857557
   11.000000    2.242362    2.554540    2.869860
   11.100000    2.496669    2.777850    2.917004
   11.200000    2.947719    2.481716    2.675576
   11.300000    3.206835    2.137613    2.601452
   11.400000    2.965327    2.323273    2.470972
   11.500000    2.606362    2.018606    2.546863
   11.600000    2.189966    1.686702    2.510956
   11.700000    1.986347    1.713338    2.526692
   11.800000    1.911116    1.793661    2.502204
   11.900000    1.926883    1.679901    2.206996
   12.000000    1.949516    1.522524    2.257824
   12.100000    1.872587    1.555093    2.359166
   12.200000    1.909252    1.678297    1.982959
   12.300000    1.683318    1.852401    1.598822
   12.500000    1.457967    1.519604    1.812807
   13.000000    1.310948    1.196415    1.667983
   13.500000    1.029996    1.125370    1.339095
   14.000000    1.107645    1.034691    1.117190
   14.500000    0.960079    1.067611    0.969312
   15.000000    0.950807    0.971287    0.882719
   15.500000    1.536679    1.729610    1.426693
   16.000000    0.919490    0.844821    0.884178
   16.500000    0.953883    0.884048    0.910519
   17.000000    0.870759    1.010369    0.778764
   17.500000    0.836319    0.909043    0.692530
   18.000000    1.027672    0.815388    0.685563
   18.500000    0.866556    0.745798    0.701180
   19.000000    0.861484    0.676415    0.852082
   19.500000    0.693814    0.656762    1.057990
   20.000000    0.650472    0.673165    0.692744
   20.500000    0.642928    0.637930    0.616328
   21.000000    0.663555    0.711135    0.783047
   21.500000    0.703600    0.539152    0.583560
   22.000000    0.693101    0.498226    0.563707
   22.500000    0.565647    0.527754    0.529828
   23.000000    0.474211    0.464564    0.417855
   23.500000    0.390816    0.441249    0.416146
```

Every transition under 30 eV was moved up by the 1.483 eV that brings the gap to HSE06's, with its dipole kept, and ε₁ was found again. That takes the mean static permittivity from 3.19 to 2.85, with principal values from 2.64 to 3.14.

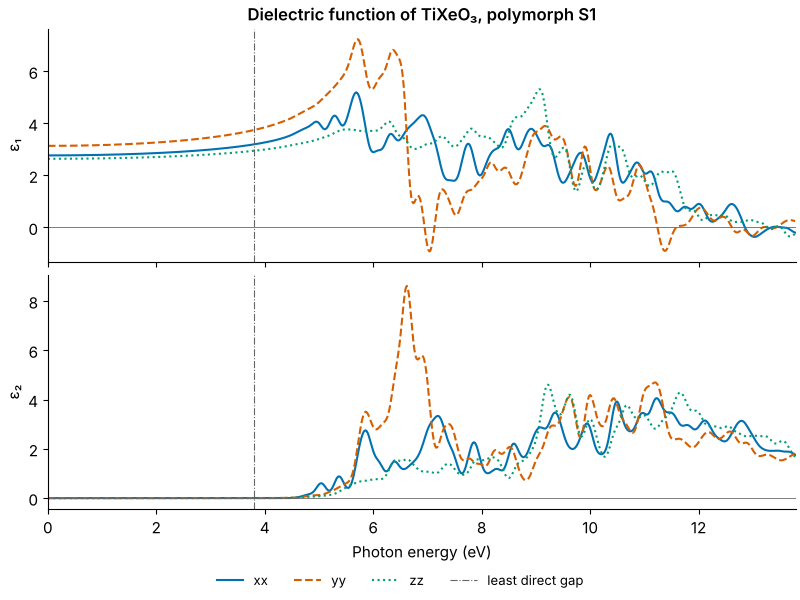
The real (top) and imaginary (bottom) diagonal parts of the dielectric tensor from independent transitions in r²SCAN+rVV10, moved up by 1.48 eV to HSE06's gap, smoothed by 0.05 eV.

The table gives the tensor that results, in the axes above, each value as a mean over 0.02 eV. The complex index is n + ik = √ε, the absorption coefficient is α = 4πk/λ, and the reflectance face on is |(√ε − 1)/(√ε + 1)|². In the table n, k and α are those of the mean of the tensor's diagonal, and R is the mean over its three principal polarisations.

| Energy (eV) | ε₁ xx | ε₁ yy | ε₁ zz | ε₁ xy | ε₁ xz | ε₁ yz | ε₂ xx | ε₂ yy | ε₂ zz | ε₂ xy | ε₂ xz | ε₂ yz | n | k | α (1/µm) | R (%) |
| --- | --- | --- | --- | --- | --- | --- | --- | --- | --- | --- | --- | --- | --- | --- | --- | --- |
| 0.0 | 2.77 | 3.14 | 2.64 | -0.02 | 0.01 | 0.00 | 0.00 | 0.00 | 0.00 | 0.00 | 0.00 | 0.00 | 1.688 | 0.000 | 0.00 | 6.5 |
| 0.5 | 2.77 | 3.14 | 2.64 | -0.02 | 0.01 | 0.00 | 0.00 | 0.00 | 0.00 | 0.00 | 0.00 | 0.00 | 1.689 | 0.000 | 0.00 | 6.6 |
| 1.0 | 2.79 | 3.17 | 2.66 | -0.02 | 0.01 | 0.00 | 0.00 | 0.00 | 0.00 | 0.00 | 0.00 | 0.00 | 1.694 | 0.000 | 0.00 | 6.6 |
| 1.5 | 2.82 | 3.21 | 2.68 | -0.02 | 0.01 | 0.00 | 0.00 | 0.00 | 0.00 | 0.00 | 0.00 | 0.00 | 1.703 | 0.000 | 0.00 | 6.8 |
| 2.0 | 2.86 | 3.26 | 2.71 | -0.02 | 0.01 | 0.00 | 0.00 | 0.00 | 0.00 | 0.00 | 0.00 | 0.00 | 1.716 | 0.000 | 0.00 | 6.9 |
| 2.5 | 2.92 | 3.35 | 2.75 | -0.02 | 0.01 | 0.01 | 0.00 | 0.00 | 0.00 | 0.00 | 0.00 | 0.00 | 1.733 | 0.000 | 0.00 | 7.2 |
| 2.8 | 2.96 | 3.41 | 2.78 | -0.02 | 0.01 | 0.01 | 0.00 | 0.00 | 0.00 | 0.00 | 0.00 | 0.00 | 1.747 | 0.000 | 0.00 | 7.4 |
| 2.9 | 2.98 | 3.43 | 2.80 | -0.02 | 0.01 | 0.01 | 0.00 | 0.00 | 0.00 | 0.00 | 0.00 | 0.00 | 1.752 | 0.000 | 0.00 | 7.4 |
| 3.0 | 2.99 | 3.46 | 2.81 | -0.02 | 0.01 | 0.01 | 0.00 | 0.00 | 0.00 | 0.00 | 0.00 | 0.00 | 1.757 | 0.000 | 0.00 | 7.5 |
| 3.1 | 3.01 | 3.49 | 2.82 | -0.02 | 0.01 | 0.01 | 0.00 | 0.00 | 0.00 | 0.00 | 0.00 | 0.00 | 1.763 | 0.000 | 0.00 | 7.6 |
| 3.2 | 3.03 | 3.52 | 2.84 | -0.02 | 0.01 | 0.01 | 0.00 | 0.00 | 0.00 | 0.00 | 0.00 | 0.00 | 1.769 | 0.000 | 0.00 | 7.7 |
| 3.3 | 3.06 | 3.55 | 2.85 | -0.02 | 0.01 | 0.01 | 0.00 | 0.00 | 0.00 | 0.00 | 0.00 | 0.00 | 1.775 | 0.000 | 0.00 | 7.8 |
| 3.4 | 3.08 | 3.58 | 2.87 | -0.02 | 0.01 | 0.01 | 0.00 | 0.00 | 0.00 | 0.00 | 0.00 | 0.00 | 1.782 | 0.000 | 0.00 | 7.9 |
| 3.5 | 3.10 | 3.62 | 2.89 | -0.03 | 0.01 | 0.01 | 0.00 | 0.00 | 0.00 | 0.00 | 0.00 | 0.00 | 1.790 | 0.000 | 0.00 | 8.0 |
| 3.6 | 3.13 | 3.66 | 2.91 | -0.03 | 0.01 | 0.01 | 0.00 | 0.00 | 0.00 | 0.00 | 0.00 | 0.00 | 1.798 | 0.000 | 0.00 | 8.1 |
| 3.7 | 3.16 | 3.70 | 2.93 | -0.03 | 0.01 | 0.01 | 0.00 | 0.00 | 0.00 | 0.00 | 0.00 | 0.00 | 1.806 | 0.000 | 0.00 | 8.2 |
| 3.8 | 3.19 | 3.74 | 2.95 | -0.03 | 0.01 | 0.01 | 0.00 | 0.00 | 0.00 | 0.00 | 0.00 | 0.00 | 1.815 | 0.000 | 0.00 | 8.4 |
| 3.9 | 3.23 | 3.79 | 2.97 | -0.03 | 0.01 | 0.01 | 0.00 | 0.00 | 0.00 | 0.00 | 0.00 | 0.00 | 1.825 | 0.000 | 0.01 | 8.5 |
| 4.0 | 3.27 | 3.85 | 3.00 | -0.03 | 0.01 | 0.01 | 0.00 | 0.00 | 0.00 | 0.00 | 0.00 | 0.00 | 1.836 | 0.000 | 0.01 | 8.7 |
| 4.1 | 3.31 | 3.91 | 3.02 | -0.03 | 0.01 | 0.01 | 0.00 | 0.00 | 0.00 | 0.00 | 0.00 | 0.00 | 1.847 | 0.000 | 0.02 | 8.8 |
| 4.2 | 3.36 | 3.97 | 3.05 | -0.03 | 0.01 | 0.01 | 0.00 | 0.00 | 0.00 | 0.00 | 0.00 | 0.00 | 1.860 | 0.000 | 0.02 | 9.0 |
| 4.3 | 3.41 | 4.04 | 3.08 | -0.03 | 0.01 | 0.01 | 0.00 | 0.01 | 0.00 | 0.00 | 0.00 | 0.00 | 1.874 | 0.001 | 0.04 | 9.2 |
| 4.4 | 3.48 | 4.12 | 3.12 | -0.03 | 0.01 | 0.01 | 0.00 | 0.01 | 0.01 | 0.00 | 0.00 | 0.00 | 1.890 | 0.001 | 0.06 | 9.5 |
| 4.5 | 3.56 | 4.21 | 3.17 | -0.04 | 0.01 | 0.01 | 0.00 | 0.01 | 0.01 | 0.00 | 0.00 | 0.00 | 1.910 | 0.002 | 0.11 | 9.7 |
| 4.6 | 3.67 | 4.32 | 3.21 | -0.05 | 0.01 | 0.01 | 0.03 | 0.02 | 0.03 | 0.00 | 0.00 | 0.00 | 1.932 | 0.007 | 0.31 | 10.1 |
| 4.7 | 3.77 | 4.44 | 3.24 | -0.05 | 0.00 | 0.01 | 0.09 | 0.05 | 0.04 | -0.02 | 0.00 | 0.00 | 1.954 | 0.015 | 0.74 | 10.4 |
| 4.8 | 3.85 | 4.55 | 3.29 | -0.04 | 0.01 | 0.01 | 0.15 | 0.09 | 0.05 | -0.04 | -0.01 | 0.01 | 1.974 | 0.025 | 1.21 | 10.7 |
| 4.9 | 4.03 | 4.65 | 3.34 | -0.01 | 0.01 | 0.00 | 0.22 | 0.12 | 0.06 | -0.04 | -0.01 | 0.01 | 2.002 | 0.033 | 1.62 | 11.1 |
| 5.0 | 4.08 | 4.81 | 3.40 | 0.00 | 0.02 | 0.00 | 0.62 | 0.11 | 0.07 | -0.02 | 0.00 | 0.00 | 2.025 | 0.066 | 3.36 | 11.5 |
| 5.1 | 3.67 | 5.02 | 3.47 | -0.01 | 0.01 | 0.00 | 0.54 | 0.16 | 0.10 | 0.00 | 0.00 | 0.00 | 2.014 | 0.066 | 3.41 | 11.3 |
| 5.2 | 4.02 | 5.22 | 3.54 | -0.02 | 0.01 | 0.00 | 0.19 | 0.26 | 0.12 | 0.00 | 0.00 | 0.00 | 2.065 | 0.047 | 2.45 | 12.0 |
| 5.3 | 4.44 | 5.44 | 3.65 | -0.02 | 0.01 | 0.00 | 0.71 | 0.35 | 0.18 | 0.00 | -0.01 | 0.00 | 2.126 | 0.097 | 5.21 | 13.0 |
| 5.4 | 3.86 | 5.70 | 3.75 | -0.02 | 0.02 | 0.00 | 0.96 | 0.49 | 0.30 | 0.00 | -0.01 | 0.00 | 2.110 | 0.138 | 7.54 | 12.8 |
| 5.5 | 4.02 | 5.98 | 3.77 | -0.03 | 0.03 | 0.00 | 0.37 | 0.59 | 0.44 | 0.00 | 0.00 | -0.01 | 2.146 | 0.109 | 6.06 | 13.2 |
| 5.6 | 4.85 | 6.63 | 3.76 | -0.02 | 0.01 | 0.01 | 0.46 | 0.77 | 0.55 | -0.01 | 0.01 | -0.01 | 2.259 | 0.131 | 7.45 | 14.8 |
| 5.7 | 5.35 | 7.41 | 3.74 | -0.02 | 0.00 | 0.01 | 1.60 | 1.83 | 0.64 | 0.00 | 0.01 | -0.01 | 2.362 | 0.287 | 16.60 | 16.6 |
| 5.8 | 4.61 | 6.82 | 3.69 | -0.03 | 0.00 | 0.02 | 2.68 | 3.42 | 0.70 | -0.01 | 0.00 | 0.00 | 2.298 | 0.493 | 28.96 | 17.0 |
| 5.9 | 3.27 | 5.44 | 3.70 | -0.02 | 0.02 | 0.01 | 2.80 | 3.54 | 0.71 | 0.00 | -0.01 | 0.00 | 2.109 | 0.557 | 33.29 | 15.6 |
| 6.0 | 2.81 | 5.25 | 3.72 | -0.03 | 0.02 | 0.01 | 1.80 | 2.79 | 0.78 | 0.00 | 0.00 | 0.00 | 2.030 | 0.441 | 26.80 | 13.4 |
| 6.1 | 2.99 | 5.75 | 3.73 | -0.03 | 0.02 | 0.01 | 1.55 | 2.81 | 0.76 | -0.01 | 0.00 | 0.00 | 2.080 | 0.410 | 25.34 | 13.6 |
| 6.2 | 3.04 | 5.88 | 3.93 | -0.02 | 0.01 | 0.01 | 1.07 | 3.10 | 0.78 | 0.00 | 0.02 | 0.00 | 2.106 | 0.392 | 24.60 | 13.7 |
| 6.3 | 3.71 | 6.69 | 4.16 | -0.03 | 0.00 | 0.02 | 1.17 | 3.41 | 1.18 | 0.00 | -0.01 | 0.00 | 2.244 | 0.428 | 27.31 | 15.7 |
| 6.4 | 3.41 | 6.83 | 3.74 | -0.03 | 0.02 | 0.01 | 1.61 | 5.13 | 1.63 | 0.00 | 0.00 | 0.01 | 2.246 | 0.622 | 40.32 | 16.8 |
| 6.5 | 3.33 | 6.54 | 3.49 | -0.03 | 0.01 | 0.01 | 1.20 | 6.20 | 1.46 | 0.00 | 0.00 | 0.01 | 2.213 | 0.666 | 43.90 | 16.6 |
| 6.6 | 3.72 | 4.61 | 3.40 | -0.03 | 0.01 | 0.01 | 1.17 | 9.26 | 1.61 | 0.00 | 0.00 | 0.00 | 2.181 | 0.921 | 61.58 | 19.2 |
| 6.7 | 3.93 | 0.49 | 3.03 | -0.03 | 0.01 | 0.01 | 1.39 | 7.24 | 1.49 | 0.00 | 0.00 | 0.00 | 1.826 | 0.923 | 62.66 | 19.3 |
| 6.8 | 4.12 | 1.35 | 3.02 | -0.03 | 0.02 | 0.01 | 1.58 | 5.34 | 1.20 | 0.00 | 0.00 | 0.01 | 1.837 | 0.737 | 50.80 | 16.7 |
| 6.9 | 4.36 | 0.95 | 3.10 | -0.04 | 0.02 | 0.01 | 2.03 | 6.01 | 1.07 | 0.00 | 0.00 | 0.01 | 1.863 | 0.816 | 57.07 | 18.3 |
| 7.0 | 4.16 | -1.04 | 3.24 | -0.04 | 0.02 | 0.00 | 2.84 | 4.97 | 1.08 | 0.00 | 0.01 | 0.00 | 1.697 | 0.872 | 61.86 | 20.9 |
| 7.1 | 3.53 | -0.67 | 3.21 | -0.04 | 0.01 | 0.01 | 3.14 | 2.25 | 1.04 | 0.00 | 0.01 | 0.00 | 1.576 | 0.680 | 48.90 | 18.5 |
| 7.2 | 2.83 | 1.33 | 3.46 | -0.04 | 0.01 | 0.01 | 3.46 | 1.98 | 0.99 | 0.00 | 0.00 | 0.00 | 1.712 | 0.626 | 45.70 | 12.9 |
| 7.3 | 1.87 | 1.49 | 3.52 | -0.04 | 0.02 | 0.01 | 2.91 | 2.94 | 1.32 | 0.00 | 0.00 | 0.00 | 1.674 | 0.714 | 52.82 | 14.2 |
| 7.4 | 1.84 | 1.10 | 3.25 | -0.05 | 0.02 | 0.01 | 2.17 | 3.05 | 1.43 | 0.00 | 0.00 | 0.00 | 1.595 | 0.695 | 52.12 | 13.3 |
| 7.5 | 1.73 | 0.36 | 3.04 | -0.05 | 0.02 | 0.01 | 1.77 | 2.66 | 1.19 | 0.00 | 0.00 | 0.00 | 1.457 | 0.642 | 48.82 | 12.6 |
| 7.6 | 2.14 | 0.68 | 3.28 | -0.05 | 0.02 | 0.01 | 0.93 | 1.58 | 0.93 | 0.00 | 0.00 | 0.00 | 1.477 | 0.388 | 29.87 | 8.5 |
| 7.7 | 3.19 | 1.41 | 3.53 | -0.06 | 0.02 | 0.01 | 1.12 | 1.54 | 0.94 | 0.00 | 0.00 | 0.00 | 1.684 | 0.356 | 27.78 | 9.1 |
| 7.8 | 3.23 | 1.39 | 3.89 | -0.06 | 0.02 | 0.01 | 2.16 | 1.64 | 1.23 | 0.00 | 0.00 | 0.00 | 1.752 | 0.479 | 37.88 | 11.1 |
| 7.9 | 2.13 | 1.68 | 3.61 | -0.06 | 0.02 | 0.02 | 2.31 | 1.35 | 1.62 | 0.00 | 0.00 | 0.00 | 1.660 | 0.531 | 42.52 | 10.2 |
| 8.0 | 1.94 | 1.84 | 3.47 | -0.07 | 0.02 | 0.01 | 1.29 | 1.40 | 1.53 | 0.00 | 0.00 | 0.00 | 1.614 | 0.435 | 35.30 | 8.3 |
| 8.1 | 2.58 | 2.31 | 3.52 | -0.08 | 0.03 | 0.02 | 0.96 | 1.22 | 1.57 | 0.00 | 0.00 | 0.00 | 1.714 | 0.364 | 29.90 | 8.5 |
| 8.2 | 2.97 | 2.59 | 3.33 | -0.08 | 0.03 | 0.02 | 1.10 | 1.92 | 1.69 | 0.00 | 0.00 | 0.00 | 1.777 | 0.442 | 36.71 | 10.3 |
| 8.3 | 3.01 | 2.06 | 3.15 | -0.09 | 0.04 | 0.02 | 1.24 | 1.92 | 1.59 | 0.00 | 0.00 | 0.00 | 1.717 | 0.461 | 38.76 | 9.9 |
| 8.4 | 3.40 | 2.33 | 3.00 | -0.10 | 0.04 | 0.02 | 1.02 | 1.74 | 1.11 | 0.00 | 0.00 | 0.00 | 1.746 | 0.370 | 31.51 | 9.4 |
| 8.5 | 3.96 | 2.22 | 3.66 | -0.12 | 0.04 | 0.03 | 1.78 | 2.16 | 0.70 | 0.00 | 0.00 | 0.00 | 1.858 | 0.415 | 35.78 | 11.7 |
| 8.6 | 3.21 | 1.60 | 4.28 | -0.16 | 0.04 | 0.03 | 2.38 | 1.87 | 1.16 | -0.01 | 0.00 | 0.01 | 1.810 | 0.498 | 43.44 | 12.2 |
| 8.7 | 2.92 | 1.76 | 4.20 | -0.19 | 0.05 | 0.02 | 1.76 | 1.02 | 1.51 | -0.06 | -0.03 | 0.01 | 1.767 | 0.405 | 35.73 | 9.7 |
| 8.8 | 3.48 | 2.52 | 4.44 | -0.15 | 0.13 | 0.01 | 1.60 | 0.67 | 1.52 | -0.08 | -0.01 | -0.02 | 1.894 | 0.333 | 29.68 | 10.6 |
| 8.9 | 3.87 | 3.37 | 4.72 | -0.21 | 0.16 | 0.11 | 2.16 | 0.87 | 1.86 | -0.06 | 0.07 | -0.05 | 2.036 | 0.400 | 36.12 | 13.1 |
| 9.0 | 3.65 | 3.70 | 5.14 | -0.31 | 0.09 | 0.17 | 2.75 | 1.58 | 2.25 | -0.15 | 0.16 | 0.05 | 2.106 | 0.521 | 47.51 | 15.1 |
| 9.1 | 3.13 | 3.78 | 5.46 | -0.25 | 0.05 | 0.16 | 2.92 | 1.88 | 3.46 | -0.38 | 0.15 | 0.16 | 2.132 | 0.647 | 59.63 | 16.5 |
| 9.2 | 3.17 | 3.99 | 4.18 | -0.07 | -0.01 | -0.01 | 2.73 | 2.58 | 4.86 | -0.39 | 0.18 | 0.30 | 2.104 | 0.806 | 75.14 | 18.0 |
| 9.3 | 3.09 | 3.39 | 2.65 | -0.01 | -0.08 | -0.19 | 3.43 | 3.03 | 4.15 | -0.44 | 0.10 | 0.14 | 1.963 | 0.901 | 84.94 | 18.3 |
| 9.4 | 2.06 | 3.41 | 2.74 | 0.23 | -0.03 | -0.16 | 3.49 | 2.86 | 3.36 | -0.42 | 0.10 | 0.01 | 1.868 | 0.867 | 82.60 | 17.2 |
| 9.5 | 1.61 | 3.55 | 3.16 | 0.30 | -0.10 | -0.10 | 2.65 | 3.58 | 3.43 | -0.20 | 0.11 | -0.06 | 1.874 | 0.859 | 82.74 | 17.0 |
| 9.6 | 1.98 | 2.76 | 2.77 | 0.24 | -0.14 | -0.01 | 2.05 | 4.20 | 4.34 | -0.10 | 0.04 | -0.04 | 1.848 | 0.956 | 92.97 | 17.7 |
| 9.7 | 2.48 | 1.45 | 1.30 | 0.20 | -0.10 | -0.02 | 1.95 | 3.80 | 3.87 | -0.05 | -0.03 | 0.00 | 1.642 | 0.976 | 95.97 | 17.7 |
| 9.8 | 2.93 | 1.93 | 1.53 | 0.16 | -0.04 | -0.01 | 2.30 | 2.16 | 2.44 | -0.03 | -0.03 | -0.01 | 1.622 | 0.709 | 70.39 | 12.5 |
| 9.9 | 2.76 | 3.53 | 2.59 | 0.15 | -0.02 | -0.01 | 3.04 | 3.14 | 2.63 | -0.03 | -0.01 | 0.01 | 1.887 | 0.777 | 78.00 | 15.6 |
| 10.0 | 1.76 | 2.14 | 2.00 | 0.15 | -0.02 | -0.02 | 2.97 | 4.54 | 3.43 | 0.02 | 0.00 | 0.01 | 1.747 | 1.045 | 105.88 | 18.9 |
| 10.1 | 1.80 | 1.28 | 1.33 | 0.09 | -0.02 | -0.02 | 1.94 | 3.40 | 2.65 | 0.04 | 0.00 | 0.01 | 1.502 | 0.887 | 90.81 | 14.8 |
| 10.2 | 2.50 | 1.72 | 1.69 | 0.05 | 0.01 | -0.02 | 1.76 | 2.85 | 1.82 | 0.03 | 0.02 | 0.01 | 1.563 | 0.686 | 70.93 | 11.5 |
| 10.3 | 3.28 | 2.45 | 2.68 | 0.04 | -0.02 | -0.02 | 1.87 | 3.08 | 1.58 | -0.01 | 0.06 | 0.00 | 1.782 | 0.611 | 63.83 | 12.5 |
| 10.4 | 3.83 | 2.13 | 3.34 | 0.06 | -0.10 | -0.02 | 3.23 | 4.19 | 2.42 | 0.01 | 0.05 | -0.01 | 1.950 | 0.840 | 88.57 | 17.7 |
| 10.5 | 2.35 | 0.93 | 3.05 | -0.01 | -0.16 | 0.00 | 4.20 | 3.79 | 2.93 | 0.00 | -0.05 | -0.02 | 1.777 | 1.024 | 109.01 | 19.7 |
| 10.6 | 1.57 | 1.15 | 3.15 | 0.01 | -0.04 | 0.01 | 3.12 | 3.15 | 3.49 | -0.07 | -0.19 | 0.01 | 1.696 | 0.959 | 103.02 | 17.8 |
| 10.7 | 1.98 | 1.13 | 2.15 | 0.11 | 0.14 | -0.01 | 2.71 | 2.90 | 3.88 | -0.09 | -0.10 | 0.01 | 1.638 | 0.965 | 104.68 | 17.1 |
| 10.8 | 2.39 | 1.79 | 1.87 | 0.10 | 0.05 | -0.01 | 2.70 | 2.51 | 3.28 | 0.04 | 0.08 | 0.02 | 1.657 | 0.854 | 93.53 | 15.0 |
| 10.9 | 2.56 | 2.59 | 2.06 | 0.02 | -0.10 | -0.02 | 3.36 | 3.34 | 3.23 | -0.01 | -0.07 | -0.02 | 1.802 | 0.919 | 101.47 | 17.1 |
| 11.0 | 1.96 | 1.95 | 1.82 | 0.10 | 0.14 | 0.02 | 3.47 | 4.50 | 3.44 | -0.03 | -0.21 | 0.00 | 1.756 | 1.083 | 120.73 | 19.8 |
| 11.1 | 2.25 | 1.17 | 1.50 | 0.08 | 0.30 | 0.00 | 3.37 | 4.51 | 3.08 | 0.07 | 0.04 | 0.02 | 1.680 | 1.087 | 122.29 | 19.8 |
| 11.2 | 1.86 | 0.51 | 1.85 | -0.01 | 0.12 | -0.02 | 4.19 | 4.81 | 2.73 | 0.05 | 0.25 | 0.03 | 1.667 | 1.172 | 133.04 | 21.4 |
| 11.3 | 0.99 | -0.67 | 2.22 | 0.03 | -0.05 | -0.02 | 3.84 | 4.32 | 3.07 | -0.02 | 0.12 | 0.01 | 1.530 | 1.223 | 140.11 | 23.7 |
| 11.4 | 1.02 | -1.02 | 2.06 | 0.01 | 0.06 | -0.02 | 3.44 | 3.05 | 3.29 | 0.05 | 0.06 | 0.01 | 1.417 | 1.150 | 132.88 | 23.7 |
| 11.5 | 0.90 | -0.31 | 2.24 | -0.06 | 0.05 | -0.04 | 3.52 | 2.31 | 3.52 | -0.05 | 0.21 | 0.01 | 1.449 | 1.076 | 125.46 | 21.4 |
| 11.6 | 0.53 | 0.07 | 1.92 | 0.07 | -0.13 | -0.01 | 3.19 | 2.43 | 4.23 | -0.10 | 0.21 | -0.03 | 1.454 | 1.129 | 132.69 | 21.4 |
| 11.7 | 0.79 | 0.06 | 1.00 | 0.13 | -0.19 | 0.00 | 2.87 | 2.38 | 4.32 | 0.01 | 0.09 | 0.02 | 1.391 | 1.147 | 136.04 | 21.3 |
| 11.8 | 0.77 | 0.13 | 0.57 | 0.05 | -0.17 | -0.06 | 3.03 | 2.16 | 3.70 | 0.08 | -0.02 | 0.00 | 1.321 | 1.121 | 134.10 | 20.7 |
| 11.9 | 0.69 | 0.47 | 0.74 | -0.02 | -0.08 | -0.04 | 2.76 | 2.01 | 3.51 | 0.02 | -0.03 | -0.06 | 1.316 | 1.047 | 126.33 | 18.4 |
| 12.0 | 0.98 | 0.79 | 0.40 | 0.03 | -0.11 | 0.03 | 2.86 | 2.26 | 3.57 | -0.04 | -0.03 | -0.07 | 1.361 | 1.063 | 129.28 | 18.6 |
| 12.1 | 0.71 | 0.72 | 0.23 | 0.09 | -0.03 | 0.08 | 3.23 | 2.61 | 3.04 | 0.02 | -0.08 | 0.00 | 1.335 | 1.108 | 135.87 | 20.1 |
| 12.2 | 0.22 | 0.40 | 0.48 | 0.05 | -0.02 | 0.01 | 2.99 | 2.72 | 2.89 | 0.06 | -0.03 | 0.06 | 1.276 | 1.124 | 138.97 | 20.8 |
| 12.3 | 0.24 | 0.21 | 0.49 | 0.00 | 0.02 | -0.01 | 2.53 | 2.46 | 2.93 | 0.06 | -0.04 | 0.02 | 1.219 | 1.083 | 135.06 | 20.1 |
| 12.4 | 0.41 | 0.41 | 0.44 | -0.02 | 0.04 | -0.03 | 2.37 | 2.39 | 2.83 | 0.02 | 0.04 | 0.02 | 1.221 | 1.035 | 130.11 | 18.6 |
| 12.5 | 0.67 | 0.42 | 0.52 | 0.00 | -0.05 | -0.02 | 2.25 | 2.61 | 2.91 | 0.03 | 0.11 | 0.00 | 1.262 | 1.028 | 130.18 | 18.2 |
| 12.6 | 0.97 | 0.05 | 0.21 | -0.03 | -0.18 | -0.04 | 2.58 | 2.76 | 2.88 | -0.01 | 0.01 | 0.01 | 1.261 | 1.086 | 138.73 | 20.2 |
| 12.7 | 0.78 | -0.27 | 0.23 | 0.02 | -0.09 | -0.04 | 2.99 | 2.39 | 2.66 | -0.01 | -0.13 | -0.04 | 1.212 | 1.106 | 142.35 | 21.4 |
| 12.8 | 0.28 | -0.04 | 0.20 | 0.00 | 0.00 | 0.01 | 3.21 | 2.16 | 2.57 | 0.02 | -0.10 | -0.05 | 1.184 | 1.119 | 145.18 | 21.5 |
| 12.9 | -0.21 | -0.19 | 0.29 | -0.03 | 0.01 | 0.03 | 2.90 | 2.31 | 2.48 | -0.03 | -0.07 | -0.02 | 1.124 | 1.140 | 149.11 | 22.7 |
| 13.0 | -0.38 | -0.38 | 0.28 | 0.03 | 0.07 | 0.03 | 2.53 | 1.93 | 2.56 | -0.05 | -0.11 | 0.00 | 1.046 | 1.119 | 147.41 | 23.6 |
| 13.1 | -0.32 | -0.13 | 0.19 | 0.07 | 0.16 | 0.02 | 2.14 | 1.68 | 2.50 | 0.00 | 0.00 | 0.01 | 1.005 | 1.047 | 139.05 | 21.9 |
| 13.2 | -0.15 | 0.05 | 0.16 | 0.02 | 0.12 | 0.00 | 1.97 | 1.75 | 2.54 | 0.05 | 0.15 | 0.01 | 1.026 | 1.016 | 135.96 | 20.4 |
| 13.3 | -0.02 | -0.02 | -0.07 | -0.01 | -0.08 | 0.00 | 1.91 | 1.78 | 2.46 | 0.02 | 0.24 | 0.00 | 1.003 | 1.022 | 137.75 | 20.6 |
| 13.4 | 0.04 | -0.04 | -0.03 | 0.00 | -0.25 | 0.00 | 1.93 | 1.64 | 2.17 | 0.00 | 0.04 | 0.00 | 0.975 | 0.981 | 133.27 | 19.9 |
| 13.5 | 0.00 | 0.09 | 0.11 | 0.01 | -0.12 | 0.03 | 1.93 | 1.51 | 2.30 | 0.00 | -0.15 | 0.01 | 0.996 | 0.962 | 131.58 | 19.0 |
| 13.6 | 0.01 | 0.25 | -0.24 | 0.01 | -0.01 | 0.01 | 1.87 | 1.57 | 2.32 | 0.01 | -0.09 | 0.04 | 0.982 | 0.978 | 134.84 | 19.4 |
| 13.7 | -0.10 | 0.30 | -0.39 | 0.01 | -0.01 | -0.04 | 1.90 | 1.71 | 1.90 | 0.02 | -0.06 | 0.04 | 0.943 | 0.975 | 135.39 | 20.3 |
| 14.0 | 0.14 | -0.02 | 0.20 | 0.00 | 0.04 | 0.02 | 1.47 | 1.50 | 1.82 | 0.01 | -0.03 | -0.01 | 0.925 | 0.864 | 122.56 | 17.0 |
| 14.5 | 0.20 | 0.04 | -0.04 | 0.04 | -0.01 | -0.01 | 1.32 | 1.19 | 1.66 | -0.01 | -0.02 | -0.04 | 0.854 | 0.814 | 119.58 | 16.7 |
| 15.0 | 0.10 | 0.07 | 0.01 | -0.02 | 0.04 | 0.04 | 1.02 | 1.11 | 1.36 | -0.02 | 0.00 | 0.00 | 0.783 | 0.744 | 113.06 | 16.1 |
| 15.5 | 0.39 | 0.36 | 0.14 | 0.01 | 0.03 | 0.00 | 1.11 | 1.04 | 1.13 | -0.02 | 0.02 | 0.00 | 0.846 | 0.646 | 101.45 | 11.6 |
| 16.0 | 0.40 | 0.52 | 0.30 | 0.00 | -0.01 | -0.01 | 0.95 | 1.08 | 0.98 | 0.00 | 0.02 | 0.01 | 0.861 | 0.581 | 94.21 | 9.5 |
| 16.5 | 0.63 | 0.56 | 0.36 | 0.02 | 0.00 | -0.01 | 0.95 | 0.97 | 0.88 | -0.02 | 0.02 | 0.01 | 0.890 | 0.524 | 87.71 | 7.6 |
| 17.0 | 0.41 | 0.27 | 0.29 | -0.10 | -0.02 | -0.02 | 1.52 | 1.71 | 1.41 | 0.19 | 0.01 | 0.13 | 0.976 | 0.793 | 136.66 | 13.8 |
| 17.5 | 0.46 | 0.26 | 0.35 | -0.01 | 0.00 | 0.01 | 0.92 | 0.84 | 0.89 | 0.00 | 0.01 | -0.02 | 0.810 | 0.547 | 97.05 | 9.5 |
| 18.0 | 0.48 | 0.38 | 0.31 | -0.02 | -0.01 | -0.01 | 0.96 | 0.88 | 0.90 | -0.01 | 0.00 | -0.01 | 0.831 | 0.549 | 100.23 | 9.1 |
| 18.5 | 0.61 | 0.50 | 0.39 | -0.02 | 0.03 | 0.00 | 0.88 | 1.02 | 0.78 | -0.02 | 0.00 | 0.00 | 0.873 | 0.512 | 95.97 | 7.5 |
| 19.0 | 0.53 | 0.26 | 0.38 | -0.02 | 0.00 | 0.00 | 0.83 | 0.90 | 0.68 | -0.05 | 0.02 | 0.01 | 0.801 | 0.502 | 96.72 | 8.5 |
| 19.5 | 0.44 | 0.27 | 0.55 | 0.00 | 0.01 | 0.00 | 1.02 | 0.81 | 0.69 | -0.03 | -0.03 | 0.01 | 0.824 | 0.509 | 100.67 | 8.3 |
| 20.0 | 0.42 | 0.31 | 0.60 | 0.01 | 0.03 | 0.00 | 0.87 | 0.74 | 0.70 | -0.03 | 0.03 | 0.01 | 0.816 | 0.473 | 95.79 | 7.5 |
| 20.5 | 0.36 | 0.37 | 0.70 | 0.02 | -0.02 | -0.01 | 0.87 | 0.68 | 0.87 | -0.05 | 0.03 | 0.01 | 0.842 | 0.478 | 99.31 | 7.4 |
| 21.0 | 0.42 | 0.43 | 0.41 | 0.04 | -0.02 | 0.00 | 0.71 | 0.66 | 1.06 | -0.01 | 0.03 | 0.00 | 0.815 | 0.496 | 105.49 | 7.9 |
| 21.5 | 0.44 | 0.37 | 0.35 | 0.03 | -0.02 | -0.01 | 0.66 | 0.67 | 0.69 | -0.01 | 0.01 | 0.01 | 0.763 | 0.441 | 96.15 | 7.6 |
| 22.0 | 0.48 | 0.43 | 0.40 | 0.03 | 0.00 | 0.00 | 0.64 | 0.64 | 0.61 | 0.00 | 0.00 | 0.00 | 0.776 | 0.406 | 90.60 | 6.5 |
| 22.5 | 0.46 | 0.27 | 0.44 | 0.01 | -0.02 | -0.01 | 0.67 | 0.70 | 0.79 | 0.02 | 0.00 | 0.01 | 0.779 | 0.463 | 105.69 | 8.0 |
| 23.0 | 0.49 | 0.28 | 0.29 | 0.01 | -0.01 | -0.01 | 0.71 | 0.53 | 0.57 | 0.00 | 0.01 | 0.00 | 0.725 | 0.417 | 97.18 | 8.3 |
| 23.5 | 0.33 | 0.37 | 0.43 | 0.02 | 0.00 | 0.00 | 0.70 | 0.49 | 0.57 | 0.01 | 0.00 | -0.02 | 0.733 | 0.400 | 95.22 | 7.3 |
| 24.0 | 0.31 | 0.40 | 0.31 | 0.00 | -0.01 | 0.00 | 0.56 | 0.53 | 0.52 | 0.01 | -0.01 | 0.01 | 0.697 | 0.384 | 93.38 | 7.9 |
| 24.5 | 0.30 | 0.28 | 0.39 | 0.01 | 0.00 | 0.00 | 0.47 | 0.46 | 0.42 | 0.01 | -0.01 | 0.00 | 0.661 | 0.339 | 84.14 | 8.0 |
| 25.0 | 0.38 | 0.35 | 0.44 | 0.01 | -0.01 | 0.00 | 0.39 | 0.44 | 0.42 | 0.00 | 0.00 | 0.00 | 0.694 | 0.300 | 76.07 | 6.3 |

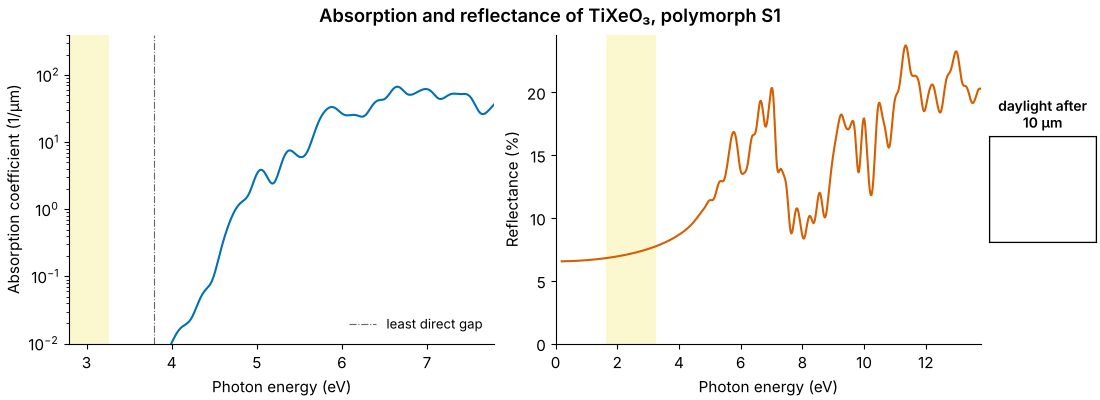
The absorption coefficient of the mean permittivity (left), and the reflectance face on as a mean over polarisations, smoothed by 0.05 eV (middle), moved up by 1.48 eV to HSE06's gap. Yellow marks the visible range. The square is the colour of daylight after 10 µm of the crystal, with no loss to reflection.

Daylight that has passed 10 µm of the crystal has the CIELAB coordinates L* 100, a* 0, b* 0, which is colourless. With no shift it has L* 99, a* -4, b* 11, which is pale yellow. Daylight and the eye are the CIE's standards, D65 and the observer of 1931. Excitons, which are left out, absorb below the gap, and so could colour it.

These are the most prominent peaks of the mean ε₂ between bands below 14 eV, after smoothing by 0.1 eV. The shares are those of the transitions within 0.25 eV of each, by the shells on which they start and end.

| Energy (eV) | ε₂ | Largest shares |
| --- | --- | --- |
| 5.88 | 2.10 | O p → Ti d 51%, Xe p → Ti d 30% and Xe p → O p 8% |
| 6.62 | 3.46 | O p → Ti d 69% and Xe p → Ti d 9% |
| 9.32 | 3.37 | O p → Ti d 38% and O p → O p 34% |
| 11.18 | 3.76 | Xe p → Xe d 25%, O p → Ti d 17% and Xe p → O p 11% |

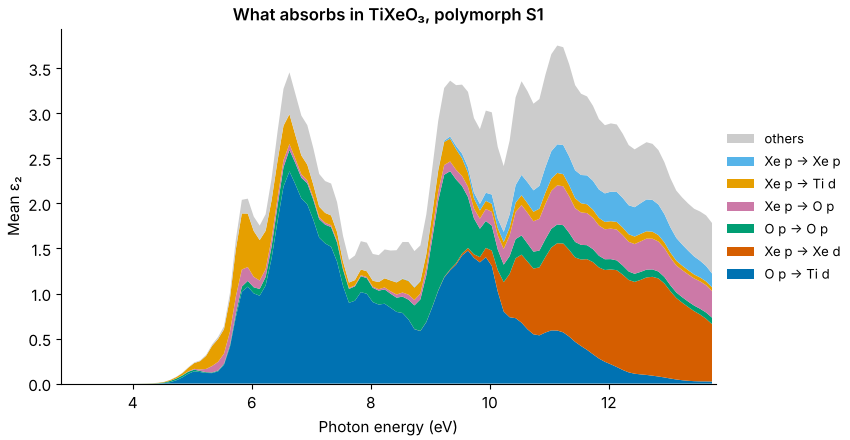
The mean ε₂, moved up by 1.48 eV to HSE06's gap, smoothed by 0.1 eV and split by the shells on which its transitions start and end. The shares are those at the coarser mesh's points, by the states' weights in the atoms' spheres.

#### Energy loss and films

A fast electron loses energy in proportion to −Im(1/ε), which peaks at a plasmon, where ε₁ passes through zero. A peak at which ε₁ stays far from zero comes from transitions between bands, and the main plasmon can lie above the range shown. Local fields, which are left out, move such peaks, and transitions above 30 eV count here only by their static part. The curve is highest near the end of its range, and isn't reliable there, since local fields can damp such a rise strongly and the calculated bands are running out.

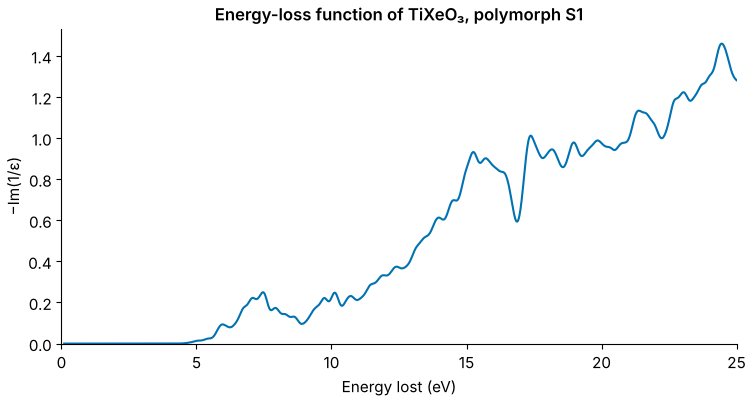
The loss function of the mean permittivity, as fast electrons would see it at small angles, moved up by 1.48 eV to HSE06's gap, smoothed by 0.1 eV.

| Peak (eV) | −Im(1/ε) | ε₁ there | ε₂ there |
| --- | --- | --- | --- |
| 7.46 | 0.25 | 1.85 | 2.11 |
| 15.26 | 0.93 | 0.18 | 1.00 |
| 17.38 | 1.01 | 0.26 | 0.88 |
| 24.46 | 1.46 | 0.32 | 0.46 |

A free-standing film of thickness d passes the share |(1 − r²) e^(iδ) / (1 − r² e^(2iδ))|² of the light, with r = (√ε − 1)/(√ε + 1) and δ = 2π √ε d/λ. The table gives it in %, for the mean permittivity.

| Wavelength (nm) | 50 nm | 200 nm | 1000 nm |
| --- | --- | --- | --- |
| 193 | 9.1 | 0.0 | 0.0 |
| 248 | 72.4 | 39.2 | 2.8 |
| 355 | 72.6 | 99.9 | 97.8 |
| 405 | 74.6 | 84.0 | 80.7 |
| 486 | 78.6 | 75.8 | 94.1 |
| 589 | 83.1 | 92.5 | 92.8 |
| 656 | 85.4 | 99.4 | 88.4 |
| 1064 | 93.4 | 79.8 | 91.2 |
| 1550 | 96.7 | 77.4 | 91.8 |
| 2500 | 98.7 | 85.5 | 80.6 |

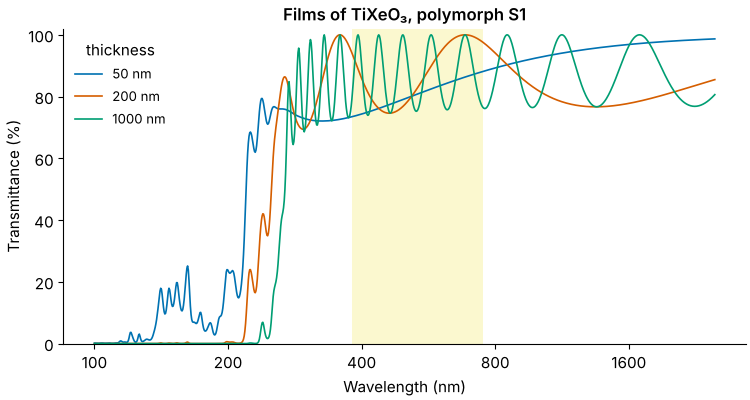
The transmittance of free-standing films of fine grains, with their interference fringes, moved up by 1.48 eV to HSE06's gap. Yellow marks the visible range.

#### Refractive index

Under the gap the principal indices are the roots of the tensor's eigenvalues, and the birefringence is the greatest less the least. The lattice's part, which lowers the index in the infrared, is left out.

| Wavelength (nm) | Least | Middle | Greatest | Mean | Birefringence |
| --- | --- | --- | --- | --- | --- |
| 355 | 1.698 | 1.761 | 1.902 | 1.787 | 0.203 |
| 405 | 1.678 | 1.734 | 1.865 | 1.759 | 0.187 |
| 486 | 1.660 | 1.709 | 1.832 | 1.734 | 0.172 |
| 589 | 1.648 | 1.694 | 1.811 | 1.718 | 0.163 |
| 656 | 1.643 | 1.688 | 1.803 | 1.711 | 0.160 |
| 1064 | 1.631 | 1.673 | 1.783 | 1.696 | 0.152 |
| 1550 | 1.628 | 1.668 | 1.777 | 1.691 | 0.149 |
| 2500 | 1.626 | 1.666 | 1.774 | 1.688 | 0.148 |
| 5000 | 1.625 | 1.664 | 1.772 | 1.687 | 0.147 |

The Abbe number is (n₅₈₉ − 1)/(n₄₈₆ − n₆₅₆) = 0.7176/0.02269 = 32. Infrared phonons and excitons, which are missing, would both lower it.

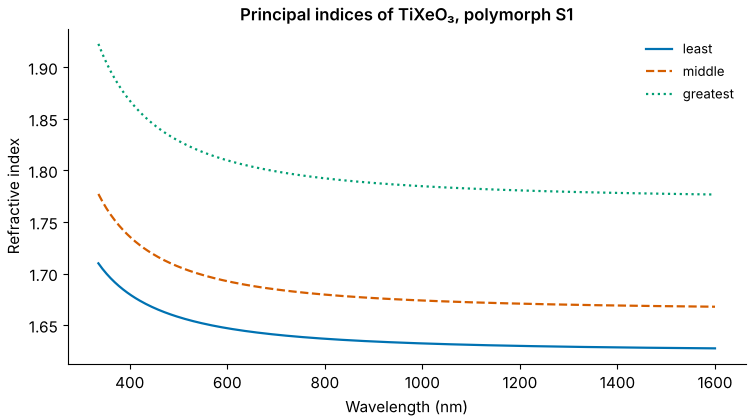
The three principal refractive indices where the crystal doesn't absorb by direct transitions, moved up by 1.48 eV to HSE06's gap. The lattice's part is left out.

Up to 2.84 eV the mean permittivity fits Sellmeier's form n² = 1.7048 + 1.1440 λ²/(λ² − 0.02946), with λ in µm, and misses by 3.4e-05 as a root mean square. From it come the group index, n − λ dn/dλ, and the dispersion of the group velocity, λ³/(2πc²) d²n/dλ². The lattice's part, which turns the dispersion negative in the infrared, is left out.

| Wavelength (nm) | Index | Group index | Dispersion (fs²/mm) |
| --- | --- | --- | --- |
| 486 | 1.735 | 1.843 | 324 |
| 589 | 1.719 | 1.786 | 235 |
| 656 | 1.713 | 1.765 | 200 |
| 1064 | 1.697 | 1.715 | 108 |
| 1550 | 1.692 | 1.701 | 71 |
| 2500 | 1.689 | 1.693 | 43 |

#### As a solar absorber

A film of thickness d with a mirror behind it absorbs the share 1 − exp(−2αd) of each energy in the standard spectrum AM1.5G (ASTM G173, 1000 W/m²), which gives its short-circuit current J. Its dark current is taken as the emission of a perfect absorber with its gap of 3.7933 eV, without spin–orbit coupling, at 300 K: J₀ = 2πq (kT)³ (x² + 2x + 2) exp(−x)/(h³c²) = 1.13e-57 mA/cm², with q the electron's charge and x the gap over kT. So a weak edge lowers the current, and isn't allowed to raise the open-circuit voltage, V = kT ln(J/J₀ + 1)/q. The efficiency is the greatest power on the diode's curve, J × V × the fill factor, over the sunlight's. All the sunlight above the gap would give 0.1 mA/cm² and 0.3%, which is Shockley and Queisser's limit. Defects, reflection and transport are left out.

| Thickness (nm) | J (mA/cm²) | Share of the light above the gap (%) | V (V) | Fill factor | Efficiency (%) |
| --- | --- | --- | --- | --- | --- |
| 50 | 0.00 | 0 | 3.131 | 0.952 | 0.0 |
| 100 | 0.00 | 0 | 3.149 | 0.953 | 0.0 |
| 200 | 0.00 | 0 | 3.167 | 0.953 | 0.0 |
| 500 | 0.00 | 1 | 3.190 | 0.953 | 0.0 |
| 1000 | 0.00 | 1 | 3.208 | 0.953 | 0.0 |
| 2000 | 0.00 | 2 | 3.226 | 0.954 | 0.0 |
| 5000 | 0.00 | 5 | 3.249 | 0.954 | 0.0 |

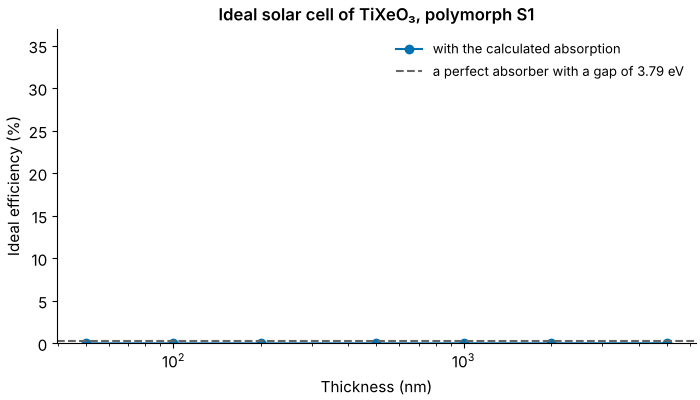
An ideal solar cell's efficiency against the film's thickness, with two passes of the light and a perfect absorber's dark current.

#### Error bars

Each value was found again from the coarser mesh's spectrum, and with the gap raised by its own error bar. Its error bar is the root of the sum of the two changes' squares. That covers the sampling of the Brillouin zone alone, and not along a₃, where both meshes have the same count. The last column has each value with r²SCAN+rVV10's own gap, and so shows how much it hangs on the functional. Neither covers excitons, local fields or the lattice's motion.

|  | Finer mesh | Coarser mesh | Gap raised by its error bar | ± | With no shift |
| --- | --- | --- | --- | --- | --- |
| Mean electronic permittivity after the shift | 2.849 | 2.855 | 2.846 | 0.006 | 3.187 |
| Least principal permittivity | 2.639 | 2.638 | 2.636 | 0.002 | 2.909 |
| Greatest principal permittivity | 3.138 | 3.142 | 3.135 | 0.005 | 3.565 |
| Mean index at 589 nm | 1.7176 | 1.7195 | 1.7166 | 0.0022 | 1.8451 |
| Birefringence at 589 nm without local fields | 0.1634 | 0.1647 | 0.1630 | 0.0014 | 0.2208 |
| Abbe number | 31.6 | 31.5 | 31.8 | 0.2 | – |
| Energy at which absorption first reaches 1 per µm (eV) | 4.751 | 4.790 | 4.766 | 0.041 | 3.392 |
| Absorption 0.5 eV above the least direct gap (1/µm) | 0.04 | 0.05 | 0.04 | 0.01 | 0.02 |
| Absorption 1 eV above the least direct gap (1/µm) | 1.19 | 1.01 | 1.19 | 0.17 | 0.80 |
| Ideal solar efficiency of a 500 nm film (%) | 0.00 | 0.00 | 0.00 | 0.00 | 1.74 |
| Ideal solar efficiency of a 2 µm film (%) | 0.01 | 0.01 | 0.00 | 0.00 | 3.14 |
| Solar limit of a perfect absorber with the same gap (%) | 0.28 | 0.28 | 0.24 | 0.04 | 16.29 |
| Reflectance at 589 nm (%) | 6.98 | 7.01 | 6.97 | 0.03 | 8.83 |

The error bar of HSE06's gaps is the 0.0153 eV between its two meshes, and covers the mesh alone.

#### Limits

The shift rests on HSE06. Another hybrid can give another gap, which the error bars don't cover.

Local fields differ between the axes, so they can change the birefringence by far more than its error bar here. A self-consistent response to a field includes them, and this spectrum doesn't.

Gaussians at a few k-points give the absorption just above the edge as separate bumps, and what they spill under the least direct gap is cut from ε₂ but kept in ε₁. So the onset and any thin film's efficiency are rough.

Transitions within an open shell (d–d or f–f), which are weak but can set a crystal's colour, aren't described by independent electrons. Nor are the multiplets and the pull of a hole left in such a shell, so an edge that starts on one is rough.





```
| Between | Sixth 1 | Sixth 2 | Sixth 3 | Sixth 4 | Sixth 5 | Sixth 6 | Amplitude of a fitted sine | Its share of the variance |
| --- | --- | --- | --- | --- | --- | --- | --- | --- |
| the first run and this one | +36 | −1 | −37 | −36 | +5 | +29 | 40 | 99% |
```

Limits.

```
The gap is the least among these few k-points, so a denser mesh can find a narrower one. Its error bar from the k-mesh isn't recalculated, and the first calculation's spectra keep their own shift. Spin–orbit coupling is left out.
```

Further known sources of error: the limited number of empty bands; the electrons' incomplete convergence.

## Carrier masses of TiXeO3 (S1)

The bands are VASP's, in r²SCAN, with a Hubbard U where the polymorph has one.

The values are those of state S1, which stands for the polymorph.

### The bands

The cell, in Å, is the one relaxed in r²SCAN+rVV10, with 60 atoms. Tensors below are in its Cartesian frame, directions in square brackets are the nearest short multiples of its vectors, within 8°, and k-points are fractions of its reciprocal vectors.

```
    7.4200     0.0004     0.0108
    0.0024     8.9694     0.0094
    2.4070     1.1836    20.5915
```

The density was found in r²SCAN without spin–orbit coupling, in VASP, with plane waves to 500 eV on a 4×3×2 mesh. rVV10, which serves the forces, is left out. No Hubbard term is added. The moments were started opposed, as in the lowest of the calculated orders, and the cell ended with 0.0 μB. That state is kept at every temperature.

VASP printed these iterations, with the energy, its change and the residuals:

```
       N       E                     dE             d eps       ncg     rms          rms(c)
DAV:   1     0.720678407986E+04    0.72068E+04   -0.19981E+05 18000   0.150E+03
DAV:   2     0.741251431193E+03   -0.64655E+04   -0.61628E+04 25680   0.820E+02
DAV:   3    -0.876328978670E+03   -0.16176E+04   -0.15684E+04 30090   0.518E+02
DAV:   4    -0.107519104805E+04   -0.19886E+03   -0.19359E+03 29805   0.211E+02
DAV:   5    -0.109768138864E+04   -0.22490E+02   -0.21927E+02 30450   0.639E+01
DAV:   6    -0.110121361556E+04   -0.35322E+01   -0.34440E+01 29865   0.227E+01    0.617E+01
DAV:   7    -0.829421072366E+03    0.27179E+03   -0.94043E+01 28455   0.542E+01    0.369E+01
DAV:   8    -0.812622477947E+03    0.16799E+02   -0.34429E+02 30315   0.704E+01    0.381E+01
DAV:   9    -0.805681545338E+03    0.69409E+01   -0.10813E+02 29790   0.731E+01    0.137E+01
DAV:  10    -0.810735197948E+03   -0.50537E+01   -0.29589E+01 30450   0.192E+01    0.186E+01
DAV:  11    -0.802635122403E+03    0.81001E+01   -0.16035E+01 30075   0.213E+01    0.511E+00
DAV:  12    -0.802664818385E+03   -0.29696E-01   -0.57363E+00 30900   0.975E+00    0.322E+00
DAV:  13    -0.802683371035E+03   -0.18553E-01   -0.51395E-01 28260   0.357E+00    0.199E+00
DAV:  14    -0.802637325963E+03    0.46045E-01   -0.94749E-02 30075   0.165E+00    0.881E-01
DAV:  15    -0.802617053792E+03    0.20272E-01   -0.50502E-02 29865   0.113E+00    0.490E-01
DAV:  16    -0.802613977562E+03    0.30762E-02   -0.12020E-02 27900   0.562E-01    0.478E-01
DAV:  17    -0.802603032132E+03    0.10945E-01   -0.18866E-02 28890   0.752E-01    0.166E-01
DAV:  18    -0.802598280508E+03    0.47516E-02   -0.79871E-03 27810   0.358E-01    0.134E-01
DAV:  19    -0.802595614428E+03    0.26661E-02   -0.61167E-03 26130   0.262E-01    0.910E-02
DAV:  20    -0.802595002756E+03    0.61167E-03   -0.27032E-03 22740   0.158E-01    0.645E-02
DAV:  21    -0.802594657844E+03    0.34491E-03   -0.45358E-04 17730   0.113E-01    0.321E-02
DAV:  22    -0.802594528028E+03    0.12982E-03   -0.95196E-04 22965   0.115E-01    0.470E-02
DAV:  23    -0.802594447554E+03    0.80474E-04   -0.18372E-04 14220   0.104E-01    0.217E-02
DAV:  24    -0.802594413305E+03    0.34248E-04   -0.26955E-04 14445   0.706E-02    0.159E-02
DAV:  25    -0.802594402025E+03    0.11280E-04   -0.10809E-04 12195   0.724E-02
   1 F= -.80259440E+03 E0= -.80259440E+03  d E =-.348959E-12  mag=    -0.0003
```

Transport needs the bands' slopes within a few kT of each edge, which a uniform mesh smooths over where a valley is narrow. So the levels were found on a 6×6×2 mesh, and its spacing was then halved, up to three times, wherever a band bends sharply near an edge. That gave 106 distinct k-points, 40 of them on the uniform mesh. 62 valence and 60 conduction levels come within 1.2 eV of the edges, and BoltzTraP2 fitted each by a Fourier series that reaches 99 Å in real space. The density, the levels and the fit took 15660 s on 60 CPUs (AMD EPYC).

These are the levels in eV that VASP returned at those k-points, beginning with the nearest to either edge. V1 is the highest valence level and C1 the lowest conduction level.

| k | V3 | V2 | V1 | C1 | C2 | C3 |
| --- | --- | --- | --- | --- | --- | --- |
| (0, 0, 0) | −1.2240 | −1.2161 | −1.1713 | 1.1624 | 1.1624 | 1.3718 |
| (0, 0, 0.5) | −1.2240 | −1.2162 | −1.1713 | 1.1624 | 1.1624 | 1.3719 |
| (0, 0, 0.25) | −1.2240 | −1.2161 | −1.1713 | 1.1624 | 1.1624 | 1.3718 |
| (0.083, 0, 0) | −1.2241 | −1.2159 | −1.1717 | 1.1900 | 1.1900 | 1.3726 |
| (0.083, 0, 0.25) | −1.2241 | −1.2159 | −1.1717 | 1.1900 | 1.1900 | 1.3726 |
| (0.083, 0, 0.5) | −1.2241 | −1.2158 | −1.1717 | 1.1900 | 1.1900 | 1.3726 |
| (0.083, 0, −0.25) | −1.2241 | −1.2159 | −1.1717 | 1.1900 | 1.1900 | 1.3727 |
| (0.083, 0.083, 0) | −1.2233 | −1.2158 | −1.1723 | 1.1917 | 1.1917 | 1.3169 |
| (0.083, 0.083, 0.25) | −1.2233 | −1.2157 | −1.1723 | 1.1917 | 1.1917 | 1.3168 |
| (0.083, 0.083, 0.5) | −1.2234 | −1.2158 | −1.1723 | 1.1916 | 1.1916 | 1.3169 |
| (0.083, 0.083, −0.25) | −1.2233 | −1.2158 | −1.1723 | 1.1916 | 1.1917 | 1.3169 |
| (0.167, 0, 0.5) | −1.2242 | −1.2150 | −1.1725 | 1.2687 | 1.2687 | 1.3786 |
| (0, 0.083, 0) | −1.2233 | −1.2162 | −1.1725 | 1.1645 | 1.1645 | 1.3144 |
| (0, 0.083, 0.25) | −1.2233 | −1.2161 | −1.1725 | 1.1645 | 1.1645 | 1.3144 |
| (0, 0.083, 0.5) | −1.2233 | −1.2162 | −1.1725 | 1.1645 | 1.1645 | 1.3144 |
| (0, 0.083, −0.25) | −1.2234 | −1.2162 | −1.1725 | 1.1645 | 1.1645 | 1.3144 |
| (0.167, 0, 0) | −1.2243 | −1.2151 | −1.1726 | 1.2687 | 1.2687 | 1.3786 |
| (0.083, −0.083, 0.25) | −1.2234 | −1.2160 | −1.1733 | 1.1916 | 1.1916 | 1.3165 |
| (0.083, −0.083, 0) | −1.2233 | −1.2160 | −1.1734 | 1.1916 | 1.1916 | 1.3165 |
| (0.083, −0.083, 0.5) | −1.2234 | −1.2160 | −1.1734 | 1.1917 | 1.1917 | 1.3165 |
| (0.083, −0.083, −0.25) | −1.2234 | −1.2160 | −1.1734 | 1.1916 | 1.1916 | 1.3166 |
| (0.333, 0, 0) | −1.2248 | −1.2126 | −1.1742 | 1.4219 | 1.4219 | 1.4222 |
| (0.333, 0, 0.5) | −1.2248 | −1.2126 | −1.1742 | 1.4219 | 1.4219 | 1.4223 |
| (0.5, 0, 0) | −1.2252 | −1.2113 | −1.1749 | 1.5245 | 1.5245 | 1.5266 |
| (0.5, 0, 0.5) | −1.2252 | −1.2112 | −1.1749 | 1.5245 | 1.5246 | 1.5267 |
| (0.083, 0.167, 0) | −1.2228 | −1.2148 | −1.1751 | 1.1969 | 1.1969 | 1.2674 |
| (0.083, 0.167, −0.25) | −1.2229 | −1.2148 | −1.1751 | 1.1969 | 1.1969 | 1.2674 |
| (0.167, 0.167, 0) | −1.2226 | −1.2140 | −1.1752 | 1.2704 | 1.2704 | 1.2831 |
| (0.167, 0.167, 0.5) | −1.2226 | −1.2140 | −1.1752 | 1.2705 | 1.2705 | 1.2830 |
| (0.083, 0.167, 0.25) | −1.2229 | −1.2148 | −1.1752 | 1.1969 | 1.1969 | 1.2674 |
| (0.083, 0.167, 0.5) | −1.2229 | −1.2148 | −1.1752 | 1.1968 | 1.1968 | 1.2674 |
| (0, 0.167, 0.5) | −1.2230 | −1.2153 | −1.1758 | 1.1710 | 1.1710 | 1.2627 |
| (0, 0.167, −0.25) | −1.2230 | −1.2154 | −1.1758 | 1.1710 | 1.1710 | 1.2627 |
| (0, 0.167, 0) | −1.2230 | −1.2153 | −1.1759 | 1.1710 | 1.1710 | 1.2627 |
| (0, 0.167, 0.25) | −1.2230 | −1.2153 | −1.1759 | 1.1710 | 1.1710 | 1.2627 |
| (0.333, 0.167, 0.5) | −1.2220 | −1.2118 | −1.1769 | 1.3680 | 1.3680 | 1.3692 |
| (0.333, 0.167, 0) | −1.2220 | −1.2118 | −1.1770 | 1.3680 | 1.3680 | 1.3692 |
| (0.083, −0.167, 0.25) | −1.2230 | −1.2152 | −1.1770 | 1.1968 | 1.1968 | 1.2670 |
| (0.083, −0.167, 0) | −1.2230 | −1.2152 | −1.1771 | 1.1968 | 1.1968 | 1.2670 |
| (0.083, −0.167, 0.5) | −1.2230 | −1.2152 | −1.1771 | 1.1968 | 1.1968 | 1.2670 |
| (0.083, −0.167, −0.25) | −1.2230 | −1.2152 | −1.1771 | 1.1968 | 1.1968 | 1.2671 |
| (0, 0.5, 0) | −1.2243 | −1.2091 | −1.1954 | 1.1683 | 1.1683 | 1.1690 |
| (0, 0.5, 0.25) | −1.2243 | −1.2090 | −1.1955 | 1.1683 | 1.1683 | 1.1690 |
| (0, 0.5, 0.5) | −1.2243 | −1.2090 | −1.1955 | 1.1684 | 1.1684 | 1.1691 |
| (0.167, −0.167, 0) | −1.2231 | −1.2145 | −1.1783 | 1.2704 | 1.2704 | 1.2827 |
| (0.167, −0.167, 0.5) | −1.2231 | −1.2145 | −1.1784 | 1.2703 | 1.2704 | 1.2827 |
| (0.5, 0.167, 0) | −1.2223 | −1.2106 | −1.1788 | 1.4936 | 1.4936 | 1.4955 |
| (0.5, 0.167, 0.5) | −1.2223 | −1.2107 | −1.1788 | 1.4937 | 1.4937 | 1.4956 |
| (0.333, −0.167, 0) | −1.2229 | −1.2121 | −1.1794 | 1.3684 | 1.3684 | 1.3692 |
| (0.333, −0.167, 0.5) | −1.2229 | −1.2122 | −1.1795 | 1.3683 | 1.3683 | 1.3692 |
| (0.083, 0.25, 0) | −1.2246 | −1.2127 | −1.1798 | 1.2065 | 1.2065 | 1.2270 |
| (0.083, 0.25, 0.25) | −1.2246 | −1.2126 | −1.1798 | 1.2065 | 1.2065 | 1.2270 |
| (0.083, 0.25, 0.5) | −1.2246 | −1.2126 | −1.1798 | 1.2064 | 1.2065 | 1.2269 |
| (0.083, 0.25, −0.25) | −1.2246 | −1.2127 | −1.1798 | 1.2064 | 1.2064 | 1.2269 |
| (0, 0.25, 0) | −1.2249 | −1.2131 | −1.1809 | 1.1826 | 1.1826 | 1.2211 |
| (0, 0.25, 0.25) | −1.2249 | −1.2131 | −1.1809 | 1.1826 | 1.1826 | 1.2211 |
| (0, 0.25, −0.25) | −1.2249 | −1.2132 | −1.1809 | 1.1826 | 1.1826 | 1.2211 |
| (0, 0.25, 0.5) | −1.2249 | −1.2132 | −1.1810 | 1.1826 | 1.1826 | 1.2210 |
| (0.083, −0.25, 0) | −1.2249 | −1.2131 | −1.1823 | 1.2064 | 1.2064 | 1.2271 |
| (0.083, −0.25, 0.25) | −1.2249 | −1.2130 | −1.1824 | 1.2064 | 1.2064 | 1.2272 |
| (0.083, −0.25, 0.5) | −1.2250 | −1.2131 | −1.1824 | 1.2064 | 1.2064 | 1.2272 |
| (0.083, −0.25, −0.25) | −1.2249 | −1.2131 | −1.1824 | 1.2064 | 1.2064 | 1.2271 |
| (0, 0.417, 0) | −1.2271 | −1.2096 | −1.1928 | 1.1740 | 1.1740 | 1.1747 |
| (0, 0.417, 0.25) | −1.2271 | −1.2095 | −1.1928 | 1.1740 | 1.1740 | 1.1747 |
| (0, 0.417, 0.5) | −1.2270 | −1.2095 | −1.1928 | 1.1740 | 1.1740 | 1.1747 |
| (0, 0.417, −0.25) | −1.2271 | −1.2095 | −1.1928 | 1.1740 | 1.1740 | 1.1747 |
| (0.083, 0.5, 0) | −1.2244 | −1.2087 | −1.1953 | 1.1756 | 1.1756 | 1.1763 |
| (0.083, 0.5, 0.5) | −1.2243 | −1.2087 | −1.1953 | 1.1756 | 1.1757 | 1.1763 |
| (0.083, 0.5, −0.25) | −1.2244 | −1.2087 | −1.1953 | 1.1756 | 1.1756 | 1.1763 |
| (0.083, 0.5, 0.25) | −1.2244 | −1.2087 | −1.1953 | 1.1757 | 1.1757 | 1.1763 |
| (0.167, 0.333, 0) | −1.2270 | −1.2096 | −1.1850 | 1.2186 | 1.2186 | 1.2213 |
| (0.167, 0.333, 0.5) | −1.2271 | −1.2095 | −1.1850 | 1.2186 | 1.2186 | 1.2213 |
| (0.083, 0.333, 0) | −1.2278 | −1.2105 | −1.1856 | 1.1976 | 1.1976 | 1.1993 |
| (0.083, 0.333, 0.25) | −1.2277 | −1.2105 | −1.1857 | 1.1976 | 1.1977 | 1.1993 |
| (0.083, 0.333, −0.25) | −1.2278 | −1.2105 | −1.1857 | 1.1975 | 1.1975 | 1.1993 |
| (0.083, 0.333, 0.5) | −1.2277 | −1.2105 | −1.1858 | 1.1976 | 1.1976 | 1.1992 |
| (0.333, 0.333, 0) | −1.2257 | −1.2071 | −1.1861 | 1.3219 | 1.3219 | 1.3270 |
| (0.333, 0.333, 0.5) | −1.2257 | −1.2071 | −1.1861 | 1.3219 | 1.3219 | 1.3269 |
| (0, 0.333, 0.25) | −1.2281 | −1.2109 | −1.1869 | 1.1914 | 1.1914 | 1.1921 |
| (0, 0.333, 0) | −1.2282 | −1.2110 | −1.1870 | 1.1914 | 1.1914 | 1.1920 |
| (0, 0.333, 0.5) | −1.2282 | −1.2110 | −1.1870 | 1.1914 | 1.1914 | 1.1921 |
| (0, 0.333, −0.25) | −1.2282 | −1.2110 | −1.1870 | 1.1914 | 1.1914 | 1.1921 |
| (0.083, −0.333, 0) | −1.2282 | −1.2108 | −1.1884 | 1.1981 | 1.1981 | 1.1988 |
| (0.083, −0.333, −0.25) | −1.2282 | −1.2108 | −1.1884 | 1.1981 | 1.1981 | 1.1988 |
| (0.5, 0.333, 0) | −1.2255 | −1.2062 | −1.1885 | 1.4942 | 1.4942 | 1.4955 |
| (0.5, 0.333, 0.5) | −1.2255 | −1.2062 | −1.1885 | 1.4942 | 1.4942 | 1.4955 |
| (0.083, −0.333, 0.25) | −1.2282 | −1.2108 | −1.1885 | 1.1981 | 1.1981 | 1.1988 |
| (0.083, −0.333, 0.5) | −1.2283 | −1.2108 | −1.1885 | 1.1982 | 1.1982 | 1.1988 |
| (0.167, −0.333, 0) | −1.2279 | −1.2102 | −1.1894 | 1.2191 | 1.2191 | 1.2208 |
| (0.167, −0.333, 0.5) | −1.2279 | −1.2102 | −1.1896 | 1.2192 | 1.2192 | 1.2208 |
| (0.083, 0.417, 0) | −1.2278 | −1.2091 | −1.1916 | 1.1807 | 1.1807 | 1.1823 |
| (0.083, 0.417, 0.5) | −1.2277 | −1.2091 | −1.1917 | 1.1807 | 1.1807 | 1.1822 |
| (0.083, 0.417, −0.25) | −1.2278 | −1.2091 | −1.1917 | 1.1807 | 1.1807 | 1.1823 |
| (0.083, 0.417, 0.25) | −1.2278 | −1.2091 | −1.1916 | 1.1808 | 1.1808 | 1.1823 |
| (0.333, −0.333, 0) | −1.2267 | −1.2079 | −1.1898 | 1.3225 | 1.3225 | 1.3266 |
| (0.333, −0.333, 0.5) | −1.2267 | −1.2079 | −1.1899 | 1.3225 | 1.3225 | 1.3265 |
| (0.083, −0.417, −0.25) | −1.2262 | −1.2093 | −1.1937 | 1.1812 | 1.1812 | 1.1818 |
| (0.083, −0.417, 0) | −1.2262 | −1.2093 | −1.1936 | 1.1813 | 1.1813 | 1.1817 |
| (0.083, −0.417, 0.25) | −1.2262 | −1.2093 | −1.1938 | 1.1813 | 1.1813 | 1.1818 |
| (0.083, −0.417, 0.5) | −1.2262 | −1.2093 | −1.1938 | 1.1813 | 1.1813 | 1.1818 |
| (0.333, 0.5, 0) | −1.2229 | −1.2050 | −1.1948 | 1.3090 | 1.3090 | 1.3098 |
| (0.167, 0.5, 0) | −1.2243 | −1.2077 | −1.1949 | 1.1987 | 1.1987 | 1.1995 |
| (0.167, 0.5, 0.5) | −1.2243 | −1.2077 | −1.1949 | 1.1987 | 1.1988 | 1.1995 |
| (0.333, 0.5, 0.5) | −1.2230 | −1.2050 | −1.1949 | 1.3089 | 1.3089 | 1.3097 |
| (0.5, 0.5, 0.5) | −1.2217 | −1.2037 | −1.1954 | 1.5378 | 1.5378 | 1.5386 |
| (0.5, 0.5, 0) | −1.2217 | −1.2037 | −1.1955 | 1.5378 | 1.5378 | 1.5385 |

BoltzTraP2 returned −1.1713 eV for the valence band's top and 1.1624 eV for the conduction band's bottom. Their difference is a gap of 2.334 eV, against 2.259 eV in the run that relaxed the cell, which had rVV10 and other settings. The gap is left as it is, with no hybrid's correction.

A series can swing between its points, so 32 further k-points beside the edges were calculated and kept out of the fit:

| k | V1 calculated | V1 fitted | C1 calculated | C1 fitted |
| --- | --- | --- | --- | --- |
| (−0.012, −0.007, 0.014) | −1.1713 | −1.1713 | 1.1630 | 1.1629 |
| (−0.009, 0.019, −0.079) | −1.1714 | −1.1714 | 1.1628 | 1.1628 |
| (0.032, −0.047, −0.048) | −1.1719 | −1.1719 | 1.1671 | 1.1667 |
| (0.059, 0.038, −0.205) | −1.1716 | −1.1716 | 1.1767 | 1.1761 |
| (−0.012, −0.007, −0.485) | −1.1713 | −1.1713 | 1.1630 | 1.1629 |
| (−0.009, 0.019, 0.421) | −1.1714 | −1.1714 | 1.1629 | 1.1628 |
| (0.032, −0.047, 0.452) | −1.1719 | −1.1719 | 1.1672 | 1.1668 |
| (0.059, 0.038, 0.296) | −1.1716 | −1.1716 | 1.1766 | 1.1761 |
| (−0.012, 0.159, 0.014) | −1.1757 | −1.1757 | 1.1708 | 1.1707 |
| (−0.009, 0.185, −0.079) | −1.1769 | −1.1770 | 1.1734 | 1.1733 |
| (0.032, 0.12, −0.048) | −1.1735 | −1.1735 | 1.1707 | 1.1699 |
| (0.059, 0.205, −0.205) | −1.1772 | −1.1772 | 1.1882 | 1.1889 |
| (−0.012, 0.493, 0.014) | −1.1954 | −1.1954 | 1.1685 | 1.1684 |
| (−0.009, −0.481, −0.079) | −1.1952 | −1.1952 | 1.1687 | 1.1684 |
| (0.032, 0.453, −0.048) | −1.1942 | −1.1942 | 1.1711 | 1.1704 |
| (0.059, −0.462, −0.205) | −1.1952 | −1.1952 | 1.1732 | 1.1727 |
| (−0.012, 0.493, −0.485) | −1.1955 | −1.1955 | 1.1685 | 1.1685 |
| (−0.009, −0.481, 0.421) | −1.1954 | −1.1953 | 1.1687 | 1.1685 |
| (0.032, 0.453, 0.452) | −1.1943 | −1.1943 | 1.1710 | 1.1705 |
| (0.059, −0.462, 0.296) | −1.1952 | −1.1952 | 1.1732 | 1.1728 |
| (0.155, −0.007, 0.014) | −1.1725 | −1.1725 | 1.2548 | 1.2562 |
| (0.158, 0.019, −0.079) | −1.1723 | −1.1724 | 1.2584 | 1.2597 |
| (0.199, −0.047, −0.048) | −1.1737 | −1.1738 | 1.3100 | 1.3016 |
| (0.226, 0.038, −0.205) | −1.1730 | −1.1730 | 1.3491 | 1.3267 |
| (0.155, −0.007, −0.485) | −1.1724 | −1.1725 | 1.2547 | 1.2562 |
| (0.158, 0.019, 0.421) | −1.1722 | −1.1723 | 1.2584 | 1.2597 |
| (0.199, −0.047, 0.452) | −1.1737 | −1.1737 | 1.3100 | 1.3015 |
| (0.226, 0.038, 0.296) | −1.1730 | −1.1730 | 1.3491 | 1.3267 |
| (0.322, −0.007, 0.014) | −1.1742 | −1.1742 | 1.4151 | 1.4116 |
| (0.325, 0.019, −0.079) | −1.1741 | −1.1741 | 1.4128 | 1.4132 |
| (0.365, −0.047, −0.048) | −1.1751 | −1.1750 | 1.4274 | 1.4413 |
| (0.392, 0.038, −0.205) | −1.1747 | −1.1746 | 1.4467 | 1.4660 |

Over all the bands, weighted by how near each level is to its edge, the root mean square miss is 3.1 meV. The series doesn't overshoot the calculated edges.

### Valleys and band edges

A valley is a minimum of a band's distance from the gap. Minima with a barrier of under 15 meV between them count as one valley, which is placed at a point of symmetry if it holds one, and its depth is that of its lowest point. These lie within 0.3 eV of their edge. Copies are those that symmetry makes, less any that are joined in that way, and more copies or bands hold more carriers at the same energy. Each band here holds one electron to a cell, since the two spins are counted apart.

| Carriers | k | Depth (eV) | Copies | Bands |
| --- | --- | --- | --- | --- |
| holes | (0, 0, 0.5) | 0.000 | 1 | 1 |
| holes | (0.5, 0.5, 0) | 0.032 | 1 | 1 |
| holes | (0.5, 0.5, 0) | 0.050 | 1 | 1 |
| holes | (0, 0, 0) | 0.051 | 1 | 1 |
| holes | (0.5, 0, 0) | 0.074 | 1 | 1 |
| holes | (0.5, 0.5, 0.5) | 0.085 | 1 | 1 |
| holes | (0.5, 0.5, 0.5) | 0.100 | 1 | 2 |
| holes | (0.5, 0, 0) | 0.129 | 1 | 1 |
| holes | (0.5, 0, 0.5) | 0.138 | 1 | 1 |
| holes | (0.5, 0, 0) | 0.159 | 1 | 1 |
| electrons | (0, 0, 0.5) | 0.000 | 1 | 2 |
| electrons | (0, 0.5, 0) | 0.006 | 1 | 4 |
| electrons | (0, 0.333, −0.375) | 0.038 | 2 | 2 |
| electrons | (0, 0.5, 0.5) | 0.096 | 1 | 1 |
| electrons | (0, 0, 0.5) | 0.211 | 1 | 1 |
| electrons | (0, 0, 0) | 0.211 | 1 | 2 |

The highest valence band is 0.02 eV wide among the calculated points, and the lowest conduction band 0.38 eV.

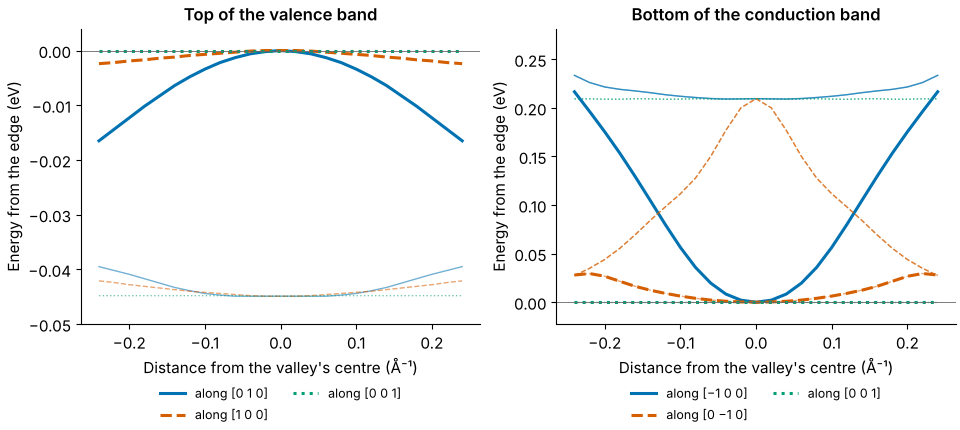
The interpolated bands of TiXeO3 (S1) near each edge, in r²SCAN, along the three principal axes of that side's conductivity. Thick lines are the band at the edge, and thin ones any of the next three that come into view. The two panels have their own scales.

The band at the holes' edge, in eV from that edge, through k = (0, 0, 0.5):

| Distance (Å⁻¹) | Along [0 1 0] | Along [1 0 0] | Along [0 0 1] |
| --- | --- | --- | --- |
| −0.24 | −0.0165 | −0.0024 | 0.0000 |
| −0.22 | −0.0144 | −0.0022 | 0.0000 |
| −0.20 | −0.0123 | −0.0019 | 0.0000 |
| −0.18 | −0.0102 | −0.0017 | 0.0000 |
| −0.16 | −0.0083 | −0.0014 | 0.0000 |
| −0.14 | −0.0064 | −0.0012 | 0.0000 |
| −0.12 | −0.0048 | −0.0009 | 0.0000 |
| −0.10 | −0.0034 | −0.0007 | 0.0000 |
| −0.08 | −0.0022 | −0.0005 | 0.0000 |
| −0.06 | −0.0013 | −0.0003 | 0.0000 |
| −0.04 | −0.0006 | −0.0001 | 0.0000 |
| −0.02 | −0.0002 | 0.0000 | 0.0000 |
| 0.00 | 0.0000 | 0.0000 | 0.0000 |
| 0.02 | −0.0002 | 0.0000 | 0.0000 |
| 0.04 | −0.0006 | −0.0001 | 0.0000 |
| 0.06 | −0.0013 | −0.0003 | 0.0000 |
| 0.08 | −0.0022 | −0.0005 | 0.0000 |
| 0.10 | −0.0034 | −0.0007 | 0.0000 |
| 0.12 | −0.0048 | −0.0009 | 0.0000 |
| 0.14 | −0.0064 | −0.0012 | 0.0000 |
| 0.16 | −0.0083 | −0.0014 | 0.0000 |
| 0.18 | −0.0102 | −0.0017 | 0.0000 |
| 0.20 | −0.0123 | −0.0019 | 0.0000 |
| 0.22 | −0.0144 | −0.0022 | 0.0000 |
| 0.24 | −0.0165 | −0.0024 | 0.0000 |

Its rise is its mean move away from the gap at ±0.04 Å⁻¹, and a parabola has m/mₑ = 3.81 eV Å² × k² over that rise. These masses are the fitted series' at this one point, and the next section's average over all the warm carriers. A rise that is smaller than the fit's miss of 3.1 meV gives only a rough one.

| Along | Rise (meV) | Mass (mₑ) |
| --- | --- | --- |
| [0 1 0] | 0.60 | 10 |
| [1 0 0] | 0.10 | flat |
| [0 0 1] | 0.00 | flat |

The band at the electrons' edge, in eV from that edge, through k = (0, 0, 0.5):

| Distance (Å⁻¹) | Along [−1 0 0] | Along [0 −1 0] | Along [0 0 1] |
| --- | --- | --- | --- |
| −0.24 | 0.2166 | 0.0280 | 0.0000 |
| −0.22 | 0.1963 | 0.0295 | 0.0000 |
| −0.20 | 0.1754 | 0.0267 | 0.0000 |
| −0.18 | 0.1533 | 0.0215 | 0.0000 |
| −0.16 | 0.1296 | 0.0164 | 0.0000 |
| −0.14 | 0.1049 | 0.0124 | 0.0000 |
| −0.12 | 0.0800 | 0.0091 | 0.0000 |
| −0.10 | 0.0564 | 0.0063 | 0.0000 |
| −0.08 | 0.0358 | 0.0040 | 0.0000 |
| −0.06 | 0.0197 | 0.0022 | 0.0000 |
| −0.04 | 0.0084 | 0.0010 | 0.0000 |
| −0.02 | 0.0021 | 0.0003 | 0.0000 |
| 0.00 | 0.0000 | 0.0000 | 0.0000 |
| 0.02 | 0.0021 | 0.0003 | 0.0000 |
| 0.04 | 0.0084 | 0.0010 | 0.0000 |
| 0.06 | 0.0197 | 0.0022 | 0.0000 |
| 0.08 | 0.0358 | 0.0040 | 0.0000 |
| 0.10 | 0.0564 | 0.0063 | 0.0000 |
| 0.12 | 0.0800 | 0.0091 | 0.0000 |
| 0.14 | 0.1049 | 0.0124 | 0.0000 |
| 0.16 | 0.1296 | 0.0164 | 0.0000 |
| 0.18 | 0.1533 | 0.0215 | 0.0000 |
| 0.20 | 0.1754 | 0.0267 | 0.0000 |
| 0.22 | 0.1963 | 0.0295 | 0.0000 |
| 0.24 | 0.2166 | 0.0280 | 0.0000 |

Its rises and masses are found in the same way. A rise that is smaller than the fit's miss gives only a rough mass.

| Along | Rise (meV) | Mass (mₑ) |
| --- | --- | --- |
| [−1 0 0] | 8.40 | 0.73 |
| [0 −1 0] | 1.00 | 6.1 |
| [0 0 1] | 0.00 | flat |

### Effective masses

The mass that counts for conduction averages over every valley and band that the carriers occupy. With one time τ between collisions, σ = ne²τ/m, so the calculated σ/τ and n give the tensor 1/m without any knowledge of τ.

For holes at 300 K, BoltzTraP2 returned these densities and conductivities, with σ/τ in 10¹⁶ S/(m s):

| Fermi level into the band (eV) | Holes per cm³ | xx | xy | xz | yy | yz | zz |
| --- | --- | --- | --- | --- | --- | --- | --- |
| −0.290 | 1.18×10¹⁶ | 0.0000 | 0.0000 | 0.0000 | 0.0005 | 0.0000 | 0.0000 |
| −0.270 | 2.55×10¹⁶ | 0.0001 | 0.0000 | 0.0000 | 0.0012 | 0.0000 | 0.0000 |
| −0.250 | 5.54×10¹⁶ | 0.0001 | 0.0000 | 0.0000 | 0.0026 | 0.0000 | 0.0000 |
| −0.230 | 1.20×10¹⁷ | 0.0003 | −0.0001 | 0.0000 | 0.0056 | 0.0000 | 0.0000 |
| −0.210 | 2.60×10¹⁷ | 0.0005 | −0.0002 | 0.0000 | 0.0121 | 0.0000 | 0.0000 |
| −0.190 | 5.64×10¹⁷ | 0.0012 | −0.0004 | 0.0000 | 0.0263 | 0.0000 | 0.0000 |
| −0.170 | 1.22×10¹⁸ | 0.0026 | −0.0009 | 0.0000 | 0.0569 | 0.0001 | 0.0000 |
| −0.150 | 2.65×10¹⁸ | 0.0055 | −0.0020 | 0.0000 | 0.1232 | 0.0001 | 0.0000 |
| −0.130 | 5.73×10¹⁸ | 0.0120 | −0.0042 | 0.0000 | 0.2660 | 0.0003 | 0.0000 |
| −0.110 | 1.24×10¹⁹ | 0.0257 | −0.0091 | 0.0000 | 0.5722 | 0.0006 | 0.0001 |
| −0.090 | 2.66×10¹⁹ | 0.0551 | −0.0193 | 0.0001 | 1.2198 | 0.0012 | 0.0001 |
| −0.070 | 5.68×10¹⁹ | 0.1161 | −0.0399 | 0.0001 | 2.5526 | 0.0026 | 0.0003 |

Between those rows, the 1.0×10¹⁷ holes per cm³ of a net doping of 10¹⁷ have this σ/τ, in the same unit:

```
    0.000209    -0.000074     0.000000
   -0.000074     0.004662     0.000005
    0.000000     0.000005     0.000001
```

Dividing by ne²/mₑ = 0.2818, also in that unit, gives 1/m in 1/mₑ:

```
    0.00074    -0.00026     0.00000
   -0.00026     0.01654     0.00002
    0.00000     0.00002     0.00000
```

Its principal masses are over 30 along [0 1 0], over 30 along [1 0 0] and over 30 along [0 0 1]. The conductivity mass of grains side by side is their harmonic mean, 174 mₑ, which says only that the band is flat and its carriers are localised. The Fermi level lies 0.235 eV from the edge, inside the gap, where one parabolic band of free electrons would hold 2.86×10¹⁵ per cm³. The density-of-states mass is therefore (1.00×10¹⁷/2.86×10¹⁵)^(2/3) = 10.7 mₑ.

With four different tenths of the k-points left out of the fit, though never the two at the edges, the conductivity mass is 174.2, 173.9, 174.2 and 173.5. Its largest change, 0.70 mₑ, is taken as the error from the sampling.

For electrons at 300 K, BoltzTraP2 returned these densities and conductivities, with σ/τ in 10¹⁶ S/(m s):

| Fermi level into the band (eV) | Electrons per cm³ | xx | xy | xz | yy | yz | zz |
| --- | --- | --- | --- | --- | --- | --- | --- |
| −0.264 | 1.16×10¹⁶ | 0.0231 | 0.0000 | 0.0000 | 0.0104 | 0.0000 | 0.0000 |
| −0.244 | 2.51×10¹⁶ | 0.0500 | 0.0000 | 0.0001 | 0.0226 | 0.0000 | 0.0000 |
| −0.224 | 5.44×10¹⁶ | 0.1084 | 0.0000 | 0.0001 | 0.0490 | 0.0000 | 0.0001 |
| −0.204 | 1.18×10¹⁷ | 0.2349 | 0.0001 | 0.0003 | 0.1062 | 0.0001 | 0.0001 |
| −0.184 | 2.55×10¹⁷ | 0.5091 | 0.0001 | 0.0007 | 0.2302 | 0.0002 | 0.0003 |
| −0.164 | 5.53×10¹⁷ | 1.1029 | 0.0002 | 0.0015 | 0.4988 | 0.0005 | 0.0006 |
| −0.144 | 1.20×10¹⁸ | 2.3884 | 0.0005 | 0.0033 | 1.0802 | 0.0011 | 0.0012 |
| −0.124 | 2.59×10¹⁸ | 5.1660 | 0.0012 | 0.0071 | 2.3372 | 0.0023 | 0.0026 |
| −0.104 | 5.60×10¹⁸ | 11.1458 | 0.0025 | 0.0153 | 5.0459 | 0.0051 | 0.0056 |
| −0.084 | 1.20×10¹⁹ | 23.9200 | 0.0053 | 0.0328 | 10.8441 | 0.0109 | 0.0120 |
| −0.064 | 2.56×10¹⁹ | 50.7674 | 0.0112 | 0.0697 | 23.0831 | 0.0232 | 0.0256 |
| −0.044 | 5.33×10¹⁹ | 105.3740 | 0.0230 | 0.1447 | 48.1982 | 0.0484 | 0.0535 |

Between those rows, the 1.0×10¹⁷ electrons per cm³ of a net doping of 10¹⁷ have this σ/τ, in the same unit:

```
    0.1994     0.0000     0.0003
    0.0000     0.0902     0.0001
    0.0003     0.0001     0.0001
```

Dividing by ne²/mₑ = 0.2818, also in that unit, gives 1/m in 1/mₑ:

```
    0.708     0.000     0.001
    0.000     0.320     0.000
    0.001     0.000     0.000
```

Its principal masses are 1.4 along [1 0 0], 3.1 along [0 1 0] and over 30 along [0 0 1]. The conductivity mass of grains side by side is their harmonic mean, 2.92 mₑ. The Fermi level lies 0.208 eV from the edge, inside the gap, where one parabolic band of free electrons would hold 8.07×10¹⁵ per cm³. The density-of-states mass is therefore (1.00×10¹⁷/8.07×10¹⁵)^(2/3) = 5.36 mₑ.

With four different tenths of the k-points left out of the fit, though never the two at the edges, the conductivity mass is 2.912, 2.933, 2.885 and 2.955. Its largest change, 0.036 mₑ, is taken as the error from the sampling. BoltzTraP2's four fits and sums, for both carriers, took 24 s on 4 CPUs (AMD EPYC).

Hotter carriers reach further from the edge, where a band is no longer a parabola and other valleys begin:

| Carriers | T (K) | Lightest | Middle | Heaviest | Conductivity mass | Density-of-states mass |
| --- | --- | --- | --- | --- | --- | --- |
| holes | 300 | over 30 | over 30 | over 30 | over 30 | 10.7 |
| holes | 600 | over 30 | over 30 | over 30 | over 30 | 9.19 |
| holes | 900 | over 30 | over 30 | over 30 | over 30 | 7.99 |
| electrons | 300 | 1.41 | 3.13 | over 30 | 2.92 | 5.36 |
| electrons | 600 | 1.52 | 3.05 | over 30 | 3.04 | 4.49 |
| electrons | 900 | 1.69 | 3.26 | over 30 | 3.33 | 4.05 |

### The undoped crystal

A band holds carriers as N = 2(m kT/2πħ²)^(3/2) levels at its edge would, with m the density-of-states mass above. Heat then excites nᵢ = √(N_c N_v) exp(−E_g/2kT) of each kind. The gap is 2.334 eV, as these bands have it, with no hybrid's correction, which may make nᵢ too high, and is kept at its value for atoms at rest.

| T (K) | N_c (per cm³) | N_v (per cm³) | E_g/2kT | nᵢ (per cm³) | Fermi level above the valence top (eV) |
| --- | --- | --- | --- | --- | --- |
| 300 | 3.11×10²⁰ | 8.77×10²⁰ | 45.14 | 13.1 | 1.180 |
| 600 | 6.75×10²⁰ | 1.98×10²¹ | 22.57 | 1.83×10¹¹ | 1.195 |
| 900 | 1.06×10²¹ | 2.94×10²¹ | 15.05 | 5.17×10¹⁴ | 1.206 |

### Limits

A mass's error bar is its largest change when a tenth of the k-points is left out of the fit. That covers the sampling alone, and not the functional or the model. Along [0 1 0] and [0 0 1] the electrons' mass is over 3, so their motion that way would be by hopping, and band transport's values along it aren't to be believed. Two of the electrons' bands meet within 0.1 eV of the edge. The series rounds such a crossing, which can move the mass by more than its error bar. Any open shell's filling is the one in which the run settled, and wasn't compared with others. No Boltzmann mobility is given. Moments that heat has disordered would scatter the carriers and change their bands, which this calculation leaves out. Whether the crystal can be doped is a question for its defects.

## Thermoelectric transport in TiXeO3 (S1)

The bands are VASP's, in r²SCAN, with a Hubbard U where the polymorph has one.

The values are those of state S1, which stands for the polymorph. The bands, and any rates of scattering, are those of the calculation of the carriers.

### From the bands alone

The Seebeck coefficient S is the mean entropy that a carrier takes with it, over its charge. It depends on how the time between collisions changes with energy, and not on its size, so with few carriers, all of one kind, the bands nearly settle it. Rigid bands are filled to each doping. Two simple models show how much it hangs on the scattering: one time for all carriers, and a rate in proportion to the density of states, as sound waves give. σ/τ is the conductivity for each second of that one time. A mean S is tr(σS)/tr σ, in which each direction counts by its conductivity, so off-diagonal terms can put it outside the three entries shown. The second model's rate can turn the sign of S, which is that model's doing and no prediction. Where heat excites about as many carriers as the doping gives, electrons and holes cancel in S, which then hangs on the gap and on the ratio of their times.

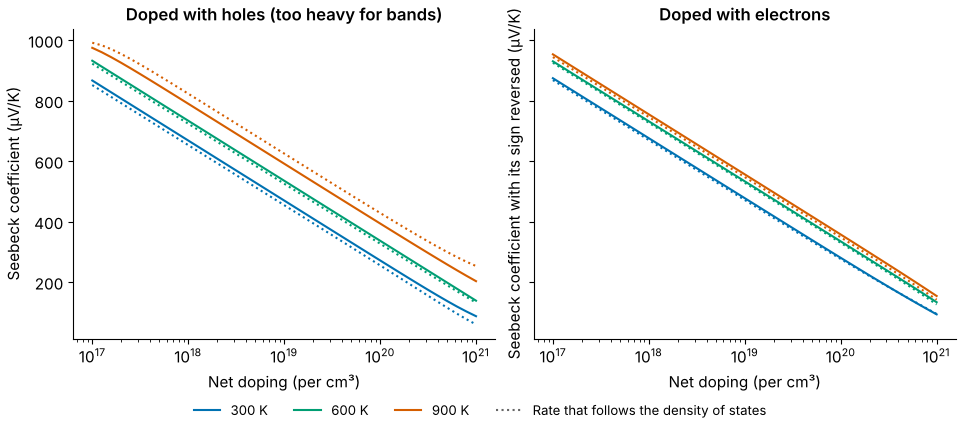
The Seebeck coefficient of TiXeO3 (S1) from its bands alone, for grains side by side. Solid lines give every carrier the same time between collisions, and dotted ones a rate of scattering in proportion to the density of states. Where the carriers are too heavy for bands, the values are only formal.

With holes, which are too heavy for band transport, so that these are formal values, BoltzTraP2's sums give the following, with S in μV/K:

| T (K) | Net doping per cm³ | Fermi level into the band (eV) | S xx | S yy | S zz | Mean S | Mean S in the second model | σ/τ (S/(m s)) |
| --- | --- | --- | --- | --- | --- | --- | --- | --- |
| 300 | 10¹⁷ | −0.235 | +905 | +865 | +882 | +867 | +852 | 1.62×10¹³ |
| 300 | 3×10¹⁷ | −0.206 | +810 | +770 | +787 | +772 | +757 | 4.87×10¹³ |
| 300 | 10¹⁸ | −0.175 | +707 | +667 | +683 | +668 | +653 | 1.62×10¹⁴ |
| 300 | 3×10¹⁸ | −0.147 | +612 | +572 | +588 | +574 | +558 | 4.86×10¹⁴ |
| 300 | 10¹⁹ | −0.116 | +508 | +468 | +485 | +470 | +455 | 1.61×10¹⁵ |
| 300 | 3×10¹⁹ | −0.087 | +414 | +374 | +390 | +375 | +360 | 4.78×10¹⁵ |
| 300 | 10²⁰ | −0.055 | +312 | +270 | +287 | +272 | +255 | 1.52×10¹⁶ |
| 300 | 3×10²⁰ | −0.024 | +222 | +177 | +195 | +179 | +160 | 4.03×10¹⁶ |
| 300 | 10²¹ | +0.017 | +130 | +85 | +101 | +87 | +60 | 9.12×10¹⁶ |
| 600 | 10¹⁷ | −0.511 | +985 | +929 | +945 | +932 | +922 | 7.03×10¹² |
| 600 | 3×10¹⁷ | −0.455 | +891 | +834 | +850 | +837 | +828 | 2.11×10¹³ |
| 600 | 10¹⁸ | −0.392 | +787 | +730 | +747 | +734 | +724 | 7.03×10¹³ |
| 600 | 3×10¹⁸ | −0.336 | +692 | +636 | +652 | +639 | +629 | 2.11×10¹⁴ |
| 600 | 10¹⁹ | −0.273 | +589 | +532 | +548 | +535 | +525 | 7.01×10¹⁴ |
| 600 | 3×10¹⁹ | −0.216 | +494 | +437 | +453 | +441 | +431 | 2.09×10¹⁵ |
| 600 | 10²⁰ | −0.153 | +391 | +333 | +350 | +337 | +327 | 6.83×10¹⁵ |
| 600 | 3×10²⁰ | −0.094 | +298 | +239 | +255 | +242 | +233 | 1.93×10¹⁶ |
| 600 | 10²¹ | −0.023 | +199 | +134 | +152 | +139 | +132 | 5.34×10¹⁶ |
| 900 | 10¹⁷ | −0.798 | +1116 | +958 | +1055 | +975 | +992 | 4.71×10¹² |
| 900 | 3×10¹⁷ | −0.713 | +1102 | +868 | +988 | +892 | +924 | 1.41×10¹³ |
| 900 | 10¹⁸ | −0.619 | +1008 | +765 | +888 | +790 | +823 | 4.68×10¹³ |
| 900 | 3×10¹⁸ | −0.534 | +914 | +670 | +793 | +695 | +729 | 1.40×10¹⁴ |
| 900 | 10¹⁹ | −0.441 | +810 | +566 | +690 | +592 | +625 | 4.68×10¹⁴ |
| 900 | 3×10¹⁹ | −0.355 | +716 | +471 | +596 | +497 | +531 | 1.40×10¹⁵ |
| 900 | 10²⁰ | −0.261 | +615 | +368 | +494 | +394 | +429 | 4.60×10¹⁵ |
| 900 | 3×10²⁰ | −0.173 | +526 | +273 | +405 | +301 | +339 | 1.33×10¹⁶ |
| 900 | 10²¹ | −0.070 | +444 | +169 | +324 | +203 | +253 | 3.93×10¹⁶ |

With four different tenths of the k-points left out of the fit, the mean S at 300 K and 10¹⁹ holes per cm³ is +469.6, +469.0, +469.5 and +469.6.

With electrons, BoltzTraP2's sums give the following, with S in μV/K:

| T (K) | Net doping per cm³ | Fermi level into the band (eV) | S xx | S yy | S zz | Mean S | Mean S in the second model | σ/τ (S/(m s)) |
| --- | --- | --- | --- | --- | --- | --- | --- | --- |
| 300 | 10¹⁷ | −0.208 | −869 | −886 | −876 | −874 | −868 | 9.65×10¹⁴ |
| 300 | 3×10¹⁷ | −0.180 | −774 | −791 | −781 | −780 | −773 | 2.90×10¹⁵ |
| 300 | 10¹⁸ | −0.148 | −670 | −688 | −677 | −676 | −670 | 9.65×10¹⁵ |
| 300 | 3×10¹⁸ | −0.120 | −576 | −593 | −583 | −581 | −575 | 2.90×10¹⁶ |
| 300 | 10¹⁹ | −0.089 | −472 | −489 | −479 | −478 | −472 | 9.64×10¹⁶ |
| 300 | 3×10¹⁹ | −0.059 | −378 | −395 | −384 | −383 | −378 | 2.89×10¹⁷ |
| 300 | 10²⁰ | −0.026 | −275 | −292 | −279 | −280 | −276 | 9.57×10¹⁷ |
| 300 | 3×10²⁰ | +0.011 | −184 | −198 | −183 | −188 | −188 | 2.84×10¹⁸ |
| 300 | 10²¹ | +0.074 | −93 | −95 | −87 | −93 | −95 | 9.47×10¹⁸ |
| 600 | 10¹⁷ | −0.456 | −928 | −935 | −924 | −930 | −925 | 9.26×10¹⁴ |
| 600 | 3×10¹⁷ | −0.399 | −833 | −840 | −829 | −835 | −831 | 2.78×10¹⁵ |
| 600 | 10¹⁸ | −0.337 | −729 | −737 | −726 | −732 | −727 | 9.26×10¹⁵ |
| 600 | 3×10¹⁸ | −0.280 | −635 | −642 | −631 | −637 | −632 | 2.78×10¹⁶ |
| 600 | 10¹⁹ | −0.217 | −531 | −538 | −527 | −533 | −528 | 9.26×10¹⁶ |
| 600 | 3×10¹⁹ | −0.160 | −436 | −443 | −432 | −439 | −434 | 2.78×10¹⁷ |
| 600 | 10²⁰ | −0.095 | −332 | −339 | −328 | −335 | −330 | 9.24×10¹⁷ |
| 600 | 3×10²⁰ | −0.031 | −238 | −243 | −233 | −239 | −234 | 2.76×10¹⁸ |
| 600 | 10²¹ | +0.059 | −133 | −135 | −128 | −133 | −126 | 8.98×10¹⁸ |
| 900 | 10¹⁷ | −0.719 | −949 | −961 | −962 | −953 | −944 | 8.45×10¹⁴ |
| 900 | 3×10¹⁷ | −0.634 | −855 | −866 | −867 | −859 | −850 | 2.54×10¹⁵ |
| 900 | 10¹⁸ | −0.540 | −751 | −762 | −763 | −755 | −746 | 8.45×10¹⁵ |
| 900 | 3×10¹⁸ | −0.455 | −656 | −667 | −669 | −660 | −651 | 2.53×10¹⁶ |
| 900 | 10¹⁹ | −0.361 | −553 | −564 | −565 | −556 | −547 | 8.45×10¹⁶ |
| 900 | 3×10¹⁹ | −0.276 | −458 | −469 | −470 | −462 | −452 | 2.53×10¹⁷ |
| 900 | 10²⁰ | −0.180 | −354 | −365 | −367 | −357 | −348 | 8.41×10¹⁷ |
| 900 | 3×10²⁰ | −0.088 | −258 | −269 | −273 | −262 | −252 | 2.49×10¹⁸ |
| 900 | 10²¹ | +0.031 | −149 | −163 | −172 | −154 | −142 | 7.90×10¹⁸ |

With four different tenths of the k-points left out of the fit, the mean S at 300 K and 10¹⁹ electrons per cm³ is −478.5, −477.8, −475.6 and −477.2.

### Limits

The error bar on a Seebeck coefficient from the bands alone is its largest change when a tenth of the k-points is left out of the fit. That covers the sampling alone, and not the functional or the model. Along [0 1 0] and [0 0 1] the electrons' mass is over 3, so their motion that way would be by hopping, and band transport's values along it aren't to be believed. Two of the electrons' bands meet within 0.1 eV of the edge. The series rounds such a crossing, which can move the mass by more than its error bar. No Hubbard term is added. The moments were started opposed, as in the lowest of the calculated orders, and the cell ended with 0.0 μB. That state is kept at every temperature. Any open shell's filling is the one in which the run settled, and wasn't compared with others. No power factor is given. Moments that heat has disordered would scatter the carriers and change their bands, which this calculation leaves out. The holes are so heavy that they may hop, and the Seebeck coefficient of a band then doesn't apply. The bands are taken as rigid, and as they are at 0 K. Whether the crystal can be doped so far, or survives these temperatures, isn't decided here.
